# Simulated properties of Ba5MgZnFeAgBr18, polymorph S40

The nominal charges in Ba5MgZnFeAgBr18 are Ba +2, Mg +2, Zn +2, Fe +2, Ag +2 and Br -1. A structure search gave the polymorphs and their orderings their names. “The learned potential” is the interatomic potential of that search. Our DFT code, like VASP, is a plane-wave DFT code. r²SCAN+EpsX is a hybrid whose share of exact exchange is set by the crystal's calculated ε∞. These logs supplement a report on the compound, whose other calculations supply the inputs that aren't derived here.

S40, an ordered state, as relaxed in r²SCAN+rVV10 with no U, in fractional coordinates:
P1; a 9.370, b 9.636, c 9.744, α 80.2, β 87.1, γ 89.5
Ba 0.316 0.346 0.980
Ba 0.107 0.827 0.199
Ba 0.526 0.524 0.458
Ba 0.342 0.988 0.665
Ba 0.844 0.159 0.844
Mg 0.908 0.763 0.652
Zn 0.566 0.994 0.161
Fe 0.079 0.393 0.372
Ag 0.623 0.677 0.915
Br 0.033 0.151 0.111
Br 0.429 0.602 0.136
Br 0.757 0.863 0.075
Br 0.295 0.259 0.355
Br 0.629 0.239 0.126
Br 0.813 0.695 0.425
Br 0.444 0.877 0.372
Br 0.863 0.292 0.468
Br 0.169 0.578 0.479
Br 0.692 0.921 0.692
Br 0.064 0.949 0.490
Br 0.152 0.256 0.725
Br 0.837 0.527 0.810
Br 0.061 0.843 0.854
Br 0.538 0.268 0.715
Br 0.028 0.509 0.144
Br 0.400 0.638 0.742
Br 0.374 0.993 0.998
Ba has 7 to 10 Br at 3.15–3.79 Å (uncounted ones from 3.84); Mg has 5 Br at 2.57–2.71 Å; Zn has 4 Br at 2.38–2.46 Å; Fe has 4 Br at 2.34–2.40 Å; Ag has 5 Br at 2.72–2.97 Å.
By those neighbours, the Ba polyhedra share corners, edges and faces with one another and form a three-dimensional network; no two Mg share an anion; no two Zn share an anion; no two Fe share an anion; no two Ag share an anion. All the bonds between cations and anions together form a three-dimensional network.

A calculation below may use another cell or other axes, or relax the structure again.

## Magnetism of Ba5MgZnFeAgBr18, polymorph S40

These runs look for the magnetic ground state. They fix a Hubbard U, try several fillings of the open shells, and go on to compare spin orders where there are any to compare.

Starting structure, polymorph S40 (state S27), as r²SCAN+rVV10 relaxed it
atoms  volume (Å³ an atom)
54     31.736

Our DFT code, linear response in r²SCAN+U, polymorph S40, in a first state, with U in = Ag 4.0 eV, Fe 4.0 eV, cell repeated 1×1×1
Crystal: 54 atoms, lattice volume = 1713.763 Å³
Fe (atom 2 and its equivalents): n₀ = 5.9358, χ₀ = -0.3325 eV⁻¹, χ = -0.1397 eV⁻¹, U = 4.145 eV
Fe (atom 3 and its equivalents): n₀ = 5.9358, χ₀ = -0.3326 eV⁻¹, χ = -0.1397 eV⁻¹, U = 4.146 eV
Ag (atom 42 and its equivalents): n₀ = 9.9699, χ₀ = -0.0057 eV⁻¹, χ = -0.0052 eV⁻¹, U = 17.421 eV
Ag (atom 43 and its equivalents): n₀ = 9.9700, χ₀ = -0.0057 eV⁻¹, χ = -0.0052 eV⁻¹, U = 17.423 eV

Mean energy of the shell's filled levels (eV), polymorph S40, and the U at which r²SCAN+U meets HSE06: U in + (HSE06 − at U in) / (at U in + 1 − at U in)
element  measured from                       HSE06   at U in  at U in + 1  U (eV)
Ag       the mean of the filled Br p levels  -0.451  -1.703   -2.176       1.35

Our DFT code, linear response in r²SCAN+U, polymorph S40, in the lowest state of the search below, with U in = Ag 1.35 eV, Fe 4.15 eV, cell repeated 1×1×1
Crystal: 54 atoms, lattice volume = 1713.763 Å³
Fe (atom 2 and its equivalents): n₀ = 5.9330, χ₀ = -0.3400 eV⁻¹, χ = -0.1397 eV⁻¹, U = 4.208 eV
Fe (atom 3 and its equivalents): n₀ = 5.9329, χ₀ = -0.3324 eV⁻¹, χ = -0.1395 eV⁻¹, U = 4.151 eV
Ag (atom 42 and its equivalents): n₀ = 9.9613, χ₀ = -0.0097 eV⁻¹, χ = -0.0085 eV⁻¹, U = 12.858 eV
Ag (atom 43 and its equivalents): n₀ = 9.9613, χ₀ = -0.0096 eV⁻¹, χ = -0.0085 eV⁻¹, U = 12.898 eV

Mean energy of the shell's filled levels (eV), polymorph S40, and the U at which r²SCAN+U meets HSE06: U in + (HSE06 − at U in) / (at U in + 1 − at U in)
element  measured from                       HSE06   at U in  at U in + 1  U (eV)
Ag       the mean of the filled Br p levels  -0.451  -0.463   -0.927       1.32

U by element, polymorph S40. The U used comes from the state before the last search, as the mean over that element's sites, and the last column is how far it moves when recalculated in that search's lowest state
element  U used (eV)  from              change (eV)
Ag       1.35         matched to HSE06  -0.03
Fe       4.15         linear response   0.03

Occupation-matrix control in r²SCAN+U, polymorph S40, Fe with 6 electrons: 9 of 9 starts converged (the shell has 5 high-spin fillings), and the lowest 9 are listed
start                         above lowest (eV an ion)  gap (eV)  moments (μB)
↑ z2 xz yz x2-y2 xy, ↓ yz     0.0000                    1.19      Fe +4.01,+4.01 Br |m| 0.00 to 0.12 Ag +0.01,+0.01
↑ z2 xz yz x2-y2 xy, ↓ z2     0.0000                    1.21      Fe +4.01,+4.01 Br |m| 0.00 to 0.12 Ag +0.01,+0.01
↑ z2 xz yz x2-y2 xy, ↓ x2-y2  0.0000                    1.20      Fe +4.01,+4.01 Br |m| 0.00 to 0.12 Ag +0.01,+0.01
↑ z2 xz yz xy, ↓ xz xy        0.3609                    0.03      Fe +3.48,+3.48 Ag -0.10,-0.10
↑ z2 xz yz x2-y2 xy, ↓ xy     0.3646                    0.03      Fe +3.47,+3.47 Ag -0.10,-0.10
↑ z2 xz yz xy, ↓ yz xy        0.3647                    0.03      Fe +3.47,+3.48 Ag -0.10,-0.10
↑ z2 xz yz x2-y2 xy, ↓ xz     0.3685                    0.02      Fe +3.49,+3.49 Ag -0.11,-0.11
↑ z2 xz xy, ↓ z2 xz xy        1.5736                    0.10      Fe +0.27,+0.27 Ag +0.10,+0.10
↑ xz yz xy, ↓ xz yz xy        1.5743                    0.06      Fe +0.07,+0.06 Br |m| 0.00 to 0.12 Ag +0.14,+0.14

Occupation-matrix control in r²SCAN+U, polymorph S40, Ag with 10 electrons: 1 of 1 starts converged (the shell has 1 high-spin filling), and the lowest 1 are listed
start                                     above lowest (eV an ion)  gap (eV)  moments (μB)
↑ z2 xz yz x2-y2 xy, ↓ z2 xz yz x2-y2 xy  0.0000                    1.20      Fe +4.01,+4.01 Br |m| 0.00 to 0.12 Ag +0.01,+0.01

U-ramping in r²SCAN+U, polymorph S40
share of U  E (eV)         gap (eV)
0           -194969.48751  0.72
0.1         -194969.13606  0.764
0.2         -194968.79105  0.817
0.4         -194968.12141  0.945
0.6         -194967.48034  1.084
0.8         -194966.86877  1.153
1           -194966.28679  1.202

The routes to the ground state at that U, polymorph S40. Each is named for its start, which the run is free to leave. The fillings tried have the nominal charge's count of electrons, or one within an electron of it. Where none of them beat the state that the search began with, an element's lowest filling is that state's
route                          E (eV)         gap (eV)  moments (μB)
lowest of all                  -194966.28679  1.202     Fe +4.01,+4.01 Br |m| 0.00 to 0.12 Ag +0.01,+0.01
each element's lowest filling  -194966.28679  1.202     Fe +4.01,+4.01 Br |m| 0.00 to 0.12 Ag +0.01,+0.01
Our code's search              -194966.28679  1.201     Fe +4.01,+4.01 Br |m| 0.00 to 0.12 Ag +0.01,+0.01
U-ramping                      -194966.28679  1.202     Fe +4.01,+4.01 Br |m| 0.00 to 0.12 Ag +0.01,+0.01

The state that goes on, after relaxation of the cell and atoms in r²SCAN+U+D4, polymorph S40
state      atoms  volume (Å³ an atom)  space group  E (eV)         gap (eV)  moments (μB)
filling 1  54     32.195               P1           -194971.30262  1.179     Fe +4.03,+4.03 Br |m| 0.00 to 0.12 Ag +0.01,+0.01

The primitive cell to which the supercells and wavevectors below refer, and its spins, polymorph S40
a =   9.4400   0.0065  -0.0427  (Å; length 9.440)
b =  -0.1250  12.4671   0.0070  (Å; length 12.468)
c =  -0.7244  -0.0632  14.7754  (Å; length 14.793)
element  fractional position   moment (μB)
Fe       0.9219 0.4316 0.7960  +4.03
Fe       0.9219 0.9316 0.2961  +4.03

Collinear spin orders in r²SCAN+U, polymorph S40: the lowest 14 of 18, each against parallel spins in its own supercell (rows of the matrix on the primitive cell)
supercell    spins  above parallel (meV a primitive cell)  gap (eV)
200/010/001  uddu   -0.330                                 1.18
100/010/001  ud     -0.248                                 1.18
100/011/002  uudd   -0.248                                 1.17
100/011/002  uuud   -0.234                                 1.17
100/011/002  uddu   -0.232                                 1.18
101/011/002  uudd   -0.182                                 1.17
101/010/002  uudd   -0.176                                 1.17
110/020/001  uudd   -0.174                                 1.18
200/010/001  uuud   -0.170                                 1.17
101/011/002  uddu   -0.165                                 1.17
101/010/002  uuud   -0.151                                 1.17
101/011/002  uuud   -0.150                                 1.17
110/020/001  uuud   -0.150                                 1.17
100/020/001  uudd   -0.131                                 1.18

The order that is called the lowest from here on, polymorph S40
uddu in 200/010/001

Heisenberg fit, E = −Σ J s·s′ over pairs of unit spins within 15.1 Å, polymorph S40: 18 orders, rms energy 0.188 meV, rms miss of an order that is left out 0.089 meV
pair   distance (Å)  pairs a cell  J (meV)         error (meV)
Fe–Fe  9.44–9.44     2             -0.007          0.006
Fe–Fe  9.66–9.66     2             -0.029          0.007
Fe–Fe  9.69–9.69     2             -0.026          0.007
Fe–Fe  12.47–12.47   2             -0.006          0.006
Fe–Fe  13.18–13.19   2             not determined
Fe–Fe  13.29–13.29   2             not determined
Fe–Fe  13.76–13.76   2             not determined
Fe–Fe  13.82–13.82   2             not determined
Fe–Fe  14.79–14.79   2             -0.006          0.006

Our DFT code, HSE06, polymorph S40, the lowest order, run in supercell 200/010/001
Crystal: 108 atoms, lattice volume = 3477.068 Å³
Magnetization: 0.0000 μB (466.0000 up, 466.0000 down)
Absolute magnetization: 20.3355 μB (∫|ρ↑−ρ↓|, with the PAW one-centre terms)
E sigma→0 (E₀):  -389059.623517 eV

Our DFT code, HSE06, polymorph S40, a rival (ud in 100/010/001), run in supercell 200/010/001
Crystal: 108 atoms, lattice volume = 3477.068 Å³
Magnetization: 0.0000 μB (466.0000 up, 466.0000 down)
Absolute magnetization: 20.3494 μB (∫|ρ↑−ρ↓|, with the PAW one-centre terms)
E sigma→0 (E₀):  -389059.623299 eV

That rival above the lowest order, polymorph S40. It is the closest among the orders that fit one supercell with the lowest, kept their moments before the hybrid and differ from it in the fitted pairs' alignments. The hybrid's difference is rounded to a hundredth of a meV
functional  meV a primitive cell
r²SCAN+U    0.082
HSE06       0.110

No Monte Carlo for polymorph S40, as the fit doesn't determine the couplings: it misses an order that is left out by over two fifths of the rms energy
range of the orders' energies, a spin, over k_B (K): 1.92

The lowest order after its own relaxation in r²SCAN+U+D4, polymorph S40. A supercell has its own k-mesh, so this energy doesn't compare with the primitive cell's
state         atoms  volume (Å³ an atom)  space group  E (eV)         gap (eV)  moments (μB)
lowest order  108    32.195               P1           -389942.60595  1.181     Fe +4.03,-4.03,-4.03,+4.03 Br |m| 0.00 to 0.12 Ag +0.01,-0.01,-0.01,+0.01



Our DFT code, the lowest of the runs with spin–orbit coupling, polymorph S40. Fully relativistic potentials give this energy a zero of its own.
r²SCAN+U gives a shell that isn't half full too little orbital moment, in an f shell by several times, so its orbital and total moments here are unreliable
Magnetization: |M| = 0.0000 μB,  M = (+0.0000, +0.0000, -0.0000) μB
E sigma→0 (E₀):  -389372.318370 eV
--- Hubbard shell moments (per corrected site; Tr N in electrons; μ in μ_B) ---
  shell 0 (Fe): Tr N=5.9267  μ_S=(+3.2546, -0.3371, -2.3805)  μ_L=(+0.0656, -0.0057, -0.0470)  μ=(+3.3202, -0.3428, -2.4275)
  shell 1 (Fe): Tr N=5.9267  μ_S=(-3.2546, +0.3371, +2.3805)  μ_L=(-0.0656, +0.0057, +0.0469)  μ=(-3.3202, +0.3428, +2.4275)
  shell 2 (Ag): Tr N=9.9639  μ_S=(+0.0036, -0.0004, -0.0026)  μ_L=(+0.0001, -0.0001, +0.0000)  μ=(+0.0038, -0.0005, -0.0026)
  shell 3 (Ag): Tr N=9.9639  μ_S=(-0.0036, +0.0004, +0.0026)  μ_L=(-0.0001, +0.0001, -0.0000)  μ=(-0.0038, +0.0005, +0.0026)
  shell 4 (Fe): Tr N=5.9267  μ_S=(-3.2546, +0.3371, +2.3805)  μ_L=(-0.0656, +0.0057, +0.0470)  μ=(-3.3202, +0.3428, +2.4275)
  (the other shells' lines are left out)

Our DFT code, high-frequency dielectric tensor by linear response in HSE06, polymorph S40, and the hybrid's share of exact exchange
  3.530   -0.092    0.002
 -0.092    3.458   -0.043
  0.002   -0.043    3.505
3 / trace = 3 / 10.493 = 0.286
Our DFT code warned that the k-mesh looks too coarse for this response.

On the structure relaxed in r2SCAN+EpsX+D4, polymorph S40 (108 atoms, P1, 31.818 Å³ an atom). The gaps are between the points of a coarse k-mesh, and so are upper limits
method and order                E (eV)         gap (eV)  net moment (μB)  moments (μB)
r2SCAN+EpsX+D4, lowest order    -389902.06309  3.436     0.0              Fe +4.13,-4.13,-4.13,+4.13 Br |m| 0.00 to 0.11 Ag +0.00,-0.00,-0.00,+0.00
r2SCAN+EpsX+D4, parallel spins  -389902.0623   3.432     20.0             Fe +4.13,+4.13,+4.13,+4.13 Br |m| 0.00 to 0.11 Ag +0.00,+0.00,+0.00,+0.00
HSE06+D4, lowest order          -389085.52222  1.944     0.0              Fe +4.01,-4.01,-4.01,+4.01 Br |m| 0.00 to 0.12 Ag +0.01,-0.01,-0.01,+0.01

The lowest order's own cell after that relaxation, and its moments over 0.3 μB, polymorph S40
a =  -0.1313  12.4117   0.0076  (Å; length 12.412)
b =  -0.6933  -0.0614  14.7219  (Å; length 14.738)
c =  18.8087   0.0028  -0.0490  (Å; length 18.809)
element  fractional position   moment (μB)
Fe       0.4307 0.7947 0.4588  +4.13
Fe       0.9307 0.2947 0.4589  -4.13
Fe       0.4307 0.7947 0.9588  -4.13
Fe       0.9307 0.2947 0.9589  +4.13

### Limits

An order is the lowest only among the collinear ones that were tried, and on the one state of the open shells that they started from. Any temperature is for classical spins with fitted couplings. For an open f shell that isn't half filled, those leave out the shell's large anisotropy, and the temperature is no prediction.

## Charges and bonding of Ba5MgZnFeAgBr18 in polymorph S40

It is one ordered structure, in space group P1.

Bader's analysis divides space at the surfaces across which the electron density has no gradient, so that each nucleus has a basin. The basins were found in the density of all electrons, rebuilt from the projector-augmented waves, with the weights of Yu and Trinkle in critic2. The smooth valence density was then added up in them, since a grid can't resolve the cusps at the nuclei.

The cell has 27 atoms, and these vectors in Å, which fix the axes x, y and z and all fractional coordinates: a₁ = (9.3697, -0.0017, 0.0194); a₂ = (0.0922, 9.6356, -0.0133); a₃ = (0.4798, 1.6656, 9.5882). The density is that of r²SCAN+rVV10 in VASP at 600 eV, on a 3×3×3 mesh of k-points, and is tabulated on a grid of 160×162×180 points. A Hubbard U − J of 2.4 eV on the d shell of Fe is added, as calculated in VASP for this composition, chosen within the range tried to match HSE06's moment, and the structure is kept as it was relaxed, without a U and with the relaxation's own spins. The spins are parallel, as in the relaxation, which need not be the lowest order.

```
       N       E                     dE             d eps       ncg     rms          rms(c)
DAV:   1     0.302017942379E+04    0.30202E+04   -0.93925E+04 10260   0.175E+03
DAV:   2     0.248893288474E+03   -0.27713E+04   -0.26760E+04 12675   0.660E+02
DAV:   3    -0.437194546669E+03   -0.68609E+03   -0.66086E+03 15765   0.318E+02
DAV:   4    -0.523239652392E+03   -0.86045E+02   -0.82172E+02 16770   0.145E+02
DAV:   5    -0.531028238953E+03   -0.77886E+01   -0.74055E+01 16455   0.397E+01
DAV:   6    -0.531985099432E+03   -0.95686E+00   -0.92354E+00 16170   0.103E+01    0.229E+01
DAV:   7    -0.468461881102E+03    0.63523E+02   -0.51704E+01 14775   0.882E+01    0.121E+01
DAV:   8    -0.466817557953E+03    0.16443E+01   -0.91968E+00 16185   0.461E+01    0.878E+00
DAV:   9    -0.466491409053E+03    0.32615E+00   -0.21560E+00 15675   0.649E+00    0.787E+00
DAV:  10    -0.466242567502E+03    0.24884E+00   -0.19049E+00 14970   0.157E+01    0.376E+00
DAV:  11    -0.466352878023E+03   -0.11031E+00   -0.84401E-01 16245   0.126E+01    0.245E+00
DAV:  12    -0.466324330980E+03    0.28547E-01   -0.13029E-01 15405   0.485E+00    0.157E+00
DAV:  13    -0.466325078391E+03   -0.74741E-03   -0.30690E-02 15405   0.868E-01    0.982E-01
DAV:  14    -0.466327765391E+03   -0.26870E-02   -0.11608E-02 14895   0.155E+00    0.365E-01
DAV:  15    -0.466328826100E+03   -0.10607E-02   -0.11467E-02 15165   0.715E-01    0.194E-01
DAV:  16    -0.466328604101E+03    0.22200E-03   -0.22581E-03 14040   0.239E-01    0.919E-02
DAV:  17    -0.466328577989E+03    0.26112E-04   -0.41683E-04 15900   0.121E-01    0.701E-02
DAV:  18    -0.466328596477E+03   -0.18488E-04   -0.12409E-04 13470   0.815E-02    0.377E-02
DAV:  19    -0.466328606885E+03   -0.10408E-04   -0.41891E-05 10680   0.366E-02    0.142E-02
DAV:  20    -0.466328607032E+03   -0.14769E-06   -0.92274E-06  8235   0.524E-02
   1 F= -.46632861E+03 E0= -.46632861E+03  d E =-.173435E-64  mag=     5.0002
```

This is critic2's table, with the atoms in order of atomic number. Volumes are in bohr³, each of 0.14818 Å³. The last column has the valence electrons in each basin, and the columns cp, ncp and mult, which label the sites, aren't used. Nor are Pop and Lap, the sums of the whole density and its Laplacian, which the cusps spoil.

```
* Integrated atomic properties
# Integrable properties 1 to 4
# Id   cp   ncp   Name  Z   mult     Volume            Pop             Lap          electrons
  1    1    1      Mg   12  --   4.40342762E+01  1.02135364E+01  1.22510144E-01  3.38373231E-01
  2    2    2      Fe   26  --   7.89738941E+01  2.39236324E+01 -2.02214216E-01  1.45390388E+01
  3    3    3      Zn   30  --   9.43504836E+01  2.90658319E+01 -4.44874753E-01  1.09890269E+01
  4    4    4      Br   35  --   2.54293849E+02  3.45914802E+01 -1.69939821E+00  7.76176206E+00
  5    5    5      Br   35  --   2.51336648E+02  3.42053170E+01 -2.43293463E-01  7.71675830E+00
  6    6    6      Br   35  --   2.28262954E+02  3.45787852E+01 -2.13373380E+00  7.59801788E+00
  7    7    7      Br   35  --   2.44456909E+02  4.03153789E+01  7.59023752E-01  7.61654231E+00
  8    8    8      Br   35  --   2.83001113E+02  3.41703851E+01  3.97625557E-01  7.63483472E+00
  9    9    9      Br   35  --   2.59658216E+02  3.45397622E+01 -2.15556049E-01  7.80068417E+00
  10   10   10     Br   35  --   2.48983673E+02  4.19693963E+01 -1.27749197E+00  7.65447599E+00
  11   11   11     Br   35  --   2.75607827E+02  3.47746200E+01  2.06158919E-01  7.54803765E+00
  12   12   12     Br   35  --   2.24316909E+02  3.50067083E+01  8.47632391E-01  7.59734813E+00
  13   13   13     Br   35  --   2.52152289E+02  3.50240279E+01  1.35445970E-01  7.76904288E+00
  14   14   14     Br   35  --   2.48334119E+02  3.50502956E+01  3.46388060E-01  7.78770454E+00
  15   15   15     Br   35  --   2.44569505E+02  3.43041440E+01  1.95431556E-01  7.76219860E+00
  16   16   16     Br   35  --   2.74975122E+02  3.50825156E+01  4.34383252E-02  7.72994680E+00
  17   17   17     Br   35  --   2.54267334E+02  3.45302467E+01 -7.14199678E+00  7.80269907E+00
  18   18   18     Br   35  --   2.52796695E+02  3.50286305E+01 -1.69512763E-01  7.77759811E+00
  19   19   19     Br   35  --   2.52836780E+02  3.41759974E+01  5.17466953E+00  7.57064942E+00
  20   20   20     Br   35  --   2.55705838E+02  3.46902331E+01  2.35783554E-01  7.71955941E+00
  21   21   21     Br   35  --   2.27468337E+02  3.60328469E+01  2.02521332E+00  7.68460331E+00
  22   22   22     Ag   47  --   1.55307217E+02  4.49430979E+01  1.63627690E-03  1.84991134E+01
  23   23   23     Ba   56  --   1.88824655E+02  5.27244581E+01 -8.62485392E-01  8.41817086E+00
  24   24   24     Ba   56  --   1.82739105E+02  8.45073204E+01  6.72048678E+00  8.42051978E+00
  25   25   25     Ba   56  --   1.99165465E+02  5.32930812E+01 -5.13504466E-01  8.40616325E+00
  26   26   26     Ba   56  --   1.81353134E+02  5.38375985E+01 -2.09026672E+00  8.43148133E+00
  27   27   27     Ba   56  --   1.84693619E+02  6.63668529E+01 -2.17115541E-01  8.42564818E+00
------------------------------------------------------------------------------------------------
  Sum                            5.84246596E+03  1.05694618E+03 -6.70324352E-11  2.24999999E+02
```

critic2 took 13.2 s, reading the grids included, with 16 threads (AMD EPYC).

The basins hold 225.000 of the cell's 225 valence electrons, and fill 865.76 of its 865.76 Å³. An atom's charge is the valence count that the calculation gives it, less the electrons N in its basin. Its radius is that of a sphere of the basin's volume.

The moments are sums of VASP's spin density in soft-edged spheres round the atoms, as large as can be without overlapping (radii Fe 1.06 Å, Br 1.06 Å). They miss the spin between the spheres, so they can lie below VASP's projected moments.

| Site | Atoms | Fractional position | Valence | N | Charge (e) | Volume (Å³) | Radius (Å) | Moment in a sphere (μB) |
| --- | --- | --- | --- | --- | --- | --- | --- | --- |
| Ba1 | 1 | 0.316 0.346 0.980 | 10 | 8.418 | +1.582 | 27.98 | 1.88 | 0.00 |
| Ba2 | 1 | 0.107 0.827 0.199 | 10 | 8.421 | +1.579 | 27.08 | 1.86 | 0.00 |
| Ba3 | 1 | 0.526 0.524 0.458 | 10 | 8.406 | +1.594 | 29.51 | 1.92 | 0.00 |
| Ba4 | 1 | 0.342 0.988 0.665 | 10 | 8.431 | +1.569 | 26.87 | 1.86 | 0.00 |
| Ba5 | 1 | 0.844 0.159 0.844 | 10 | 8.426 | +1.574 | 27.37 | 1.87 | 0.00 |
| Mg | 1 | 0.908 0.763 0.652 | 2 | 0.338 | +1.662 | 6.53 | 1.16 | 0.00 |
| Zn | 1 | 0.566 0.994 0.161 | 12 | 10.989 | +1.011 | 13.98 | 1.49 | 0.00 |
| Fe | 1 | 0.079 0.393 0.372 | 16 | 14.539 | +1.461 | 11.70 | 1.41 | +3.96 |
| Ag | 1 | 0.623 0.677 0.915 | 19 | 18.499 | +0.501 | 23.01 | 1.76 | 0.00 |
| Br1 | 1 | 0.033 0.151 0.111 | 7 | 7.762 | -0.762 | 37.68 | 2.08 | 0.00 |
| Br2 | 1 | 0.429 0.602 0.136 | 7 | 7.717 | -0.717 | 37.24 | 2.07 | 0.00 |
| Br3 | 1 | 0.757 0.863 0.075 | 7 | 7.598 | -0.598 | 33.83 | 2.01 | 0.00 |
| Br4 | 1 | 0.295 0.259 0.355 | 7 | 7.617 | -0.617 | 36.22 | 2.05 | +0.10 |
| Br5 | 1 | 0.629 0.239 0.126 | 7 | 7.635 | -0.635 | 41.94 | 2.16 | 0.00 |
| Br6 | 1 | 0.813 0.695 0.425 | 7 | 7.801 | -0.801 | 38.48 | 2.09 | 0.00 |
| Br7 | 1 | 0.444 0.877 0.372 | 7 | 7.654 | -0.654 | 36.90 | 2.07 | 0.00 |
| Br8 | 1 | 0.863 0.292 0.468 | 7 | 7.548 | -0.548 | 40.84 | 2.14 | +0.13 |
| Br9 | 1 | 0.169 0.578 0.479 | 7 | 7.597 | -0.597 | 33.24 | 1.99 | +0.12 |
| Br10 | 1 | 0.692 0.921 0.692 | 7 | 7.769 | -0.769 | 37.37 | 2.07 | 0.00 |
| Br11 | 1 | 0.064 0.949 0.490 | 7 | 7.788 | -0.788 | 36.80 | 2.06 | +0.01 |
| Br12 | 1 | 0.152 0.256 0.725 | 7 | 7.762 | -0.762 | 36.24 | 2.05 | +0.01 |
| Br13 | 1 | 0.837 0.527 0.810 | 7 | 7.730 | -0.730 | 40.75 | 2.13 | +0.01 |
| Br14 | 1 | 0.061 0.843 0.854 | 7 | 7.803 | -0.803 | 37.68 | 2.08 | 0.00 |
| Br15 | 1 | 0.538 0.268 0.715 | 7 | 7.778 | -0.778 | 37.46 | 2.08 | 0.00 |
| Br16 | 1 | 0.028 0.509 0.144 | 7 | 7.571 | -0.571 | 37.47 | 2.08 | +0.13 |
| Br17 | 1 | 0.400 0.638 0.742 | 7 | 7.720 | -0.720 | 37.89 | 2.08 | +0.01 |
| Br18 | 1 | 0.374 0.993 0.998 | 7 | 7.685 | -0.685 | 33.71 | 2.00 | 0.00 |

For an error bar the charges were found again in r²SCAN+U with lighter settings: 500 eV, a 1×1×1 mesh, a grid of 144×144×144 points and no rVV10.

```
* Integrated atomic properties
# Integrable properties 1 to 4
# Id   cp   ncp   Name  Z   mult     Volume            Pop             Lap          electrons
  1    1    1      Mg   12  --   4.39579179E+01  1.04906462E+01  8.30952956E-02  3.36680724E-01
  2    2    2      Fe   26  --   7.89521945E+01  2.32447677E+01  3.38151414E-02  1.45407097E+01
  3    3    3      Zn   30  --   9.45670624E+01  2.80268238E+01  1.18150737E-01  1.09876309E+01
  4    4    4      Br   35  --   2.54380816E+02  3.67367871E+01  2.44048331E-01  7.76633804E+00
  5    5    5      Br   35  --   2.50930646E+02  3.42254255E+01  2.88113656E-01  7.71937674E+00
  6    6    6      Br   35  --   2.28463556E+02  4.01827541E+01 -2.86593387E-01  7.59833365E+00
  7    7    7      Br   35  --   2.44223445E+02  3.43065488E+01  2.91790910E-01  7.61820617E+00
  8    8    8      Br   35  --   2.83799746E+02  3.41533300E+01 -1.02734239E-02  7.63711008E+00
  9    9    9      Br   35  --   2.59425222E+02  3.78756391E+01  4.86060664E-01  7.80126408E+00
  10   10   10     Br   35  --   2.48378345E+02  3.42868750E+01  4.49266648E-02  7.65862284E+00
  11   11   11     Br   35  --   2.75383632E+02  3.42986881E+01 -3.82999138E-01  7.54694410E+00
  12   12   12     Br   35  --   2.24723347E+02  3.58349784E+01 -3.87839911E-01  7.59763159E+00
  13   13   13     Br   35  --   2.52689570E+02  3.43400930E+01  3.99311941E-01  7.77080239E+00
  14   14   14     Br   35  --   2.48396704E+02  3.42544534E+01  2.33321162E-02  7.79269846E+00
  15   15   15     Br   35  --   2.44598206E+02  3.52051559E+01 -3.20523322E-02  7.76363038E+00
  16   16   16     Br   35  --   2.75105755E+02  3.42397052E+01 -1.88541432E-01  7.72993000E+00
  17   17   17     Br   35  --   2.54262118E+02  3.53302983E+01 -1.18346731E+00  7.80732880E+00
  18   18   18     Br   35  --   2.53306030E+02  3.43016659E+01 -2.26346967E-02  7.78202118E+00
  19   19   19     Br   35  --   2.52850441E+02  3.59134973E+01 -6.90170000E-01  7.57284624E+00
  20   20   20     Br   35  --   2.55404287E+02  3.44411629E+01 -6.01752547E-01  7.72248660E+00
  21   21   21     Br   35  --   2.27471414E+02  3.80908919E+01  7.63862705E-01  7.68675189E+00
  22   22   22     Ag   47  --   1.55249601E+02  4.47891552E+01 -4.51422655E-02  1.84952701E+01
  23   23   23     Ba   56  --   1.88597531E+02  5.26936658E+01  6.54885771E-01  8.41443942E+00
  24   24   24     Ba   56  --   1.82267322E+02  5.27732929E+01  1.92282997E+00  8.40723748E+00
  25   25   25     Ba   56  --   1.99339027E+02  5.27721006E+01 -6.52598600E-03  8.40260154E+00
  26   26   26     Ba   56  --   1.81095811E+02  5.33402120E+01 -1.77550118E+00  8.42204079E+00
  27   27   27     Ba   56  --   1.84646215E+02  5.22560313E+01  2.59269706E-01  8.42106671E+00
------------------------------------------------------------------------------------------------
  Sum                            5.84246596E+03  1.00840465E+03 -2.33373876E-11  2.25000001E+02
```

critic2 took 6.4 s, reading the grids included, with 16 threads (Intel(R) Xeon(R) Processor).

Then they were found with those settings in the hybrid HSE06, with no U.

```
       N       E                     dE             d eps       ncg     rms          rms(c)
DAV:   1    -0.120622909909E+03   -0.12062E+03   -0.51226E+00   840   0.148E+01    0.279E+00
DAV:   2    -0.120672320388E+03   -0.49410E-01   -0.39050E-01  1020   0.299E+00    0.221E+00
DAV:   3    -0.120669126789E+03    0.31936E-02   -0.15541E-02  1140   0.103E+00    0.167E+00
DAV:   4    -0.120667111993E+03    0.20148E-02   -0.69256E-03  1200   0.556E-01    0.125E+00
DAV:   5    -0.120667058390E+03    0.53604E-04   -0.25358E-03  1140   0.217E-01    0.939E-01
DAV:   6    -0.120667249213E+03   -0.19082E-03   -0.42056E-04   720   0.145E-01    0.706E-01
DAV:   7    -0.120667418048E+03   -0.16884E-03   -0.28880E-04   720   0.138E-01    0.529E-01
DAV:   8    -0.120667582035E+03   -0.16399E-03   -0.42464E-04   840   0.810E-02    0.396E-01
DAV:   9    -0.120667694088E+03   -0.11205E-03   -0.10678E-04   720   0.887E-02    0.297E-01
DAV:  10    -0.120667774362E+03   -0.80274E-04   -0.82352E-05   720   0.469E-02    0.223E-01
DAV:  11    -0.120667830918E+03   -0.56556E-04   -0.49421E-05   720   0.521E-02    0.167E-01
DAV:  12    -0.120667871121E+03   -0.40203E-04   -0.37164E-05   720   0.401E-02    0.126E-01
DAV:  13    -0.120667899678E+03   -0.28557E-04   -0.26518E-05   720   0.375E-02    0.942E-02
DAV:  14    -0.120667920494E+03   -0.20815E-04   -0.20466E-05   720   0.319E-02
   1 F= -.12066792E+03 E0= -.12066792E+03  d E =-.532813E-82  mag=     5.0000
```

```
* Integrated atomic properties
# Integrable properties 1 to 4
# Id   cp   ncp   Name  Z   mult     Volume            Pop             Lap          electrons
  1    1    1      Mg   12  --   4.42871237E+01  1.05042529E+01  5.07666757E-02  3.49547424E-01
  2    2    2      Fe   26  --   7.95977332E+01  2.32558257E+01  3.13564047E-02  1.45516136E+01
  3    3    3      Zn   30  --   9.34140918E+01  2.80152388E+01  1.03874642E-01  1.09763536E+01
  4    4    4      Br   35  --   2.54602865E+02  3.67404111E+01  2.36486300E-01  7.77015476E+00
  5    5    5      Br   35  --   2.51287328E+02  3.42277140E+01  2.78625761E-01  7.72107312E+00
  6    6    6      Br   35  --   2.28905095E+02  4.01865903E+01 -3.16478089E-01  7.60212012E+00
  7    7    7      Br   35  --   2.44178011E+02  3.43021393E+01  3.17590169E-01  7.61400324E+00
  8    8    8      Br   35  --   2.84636300E+02  3.41590105E+01  3.10530681E-02  7.64227998E+00
  9    9    9      Br   35  --   2.59518501E+02  3.78750993E+01  5.21519947E-01  7.80046879E+00
  10   10   10     Br   35  --   2.48883148E+02  3.42911862E+01  4.43747451E-02  7.66268152E+00
  11   11   11     Br   35  --   2.75239030E+02  3.42919484E+01 -4.02225820E-01  7.54053017E+00
  12   12   12     Br   35  --   2.24552443E+02  3.58294770E+01 -3.54108033E-01  7.59225924E+00
  13   13   13     Br   35  --   2.52877858E+02  3.43392303E+01  3.79199104E-01  7.76999123E+00
  14   14   14     Br   35  --   2.48517048E+02  3.42541807E+01  6.02903104E-02  7.79268321E+00
  15   15   15     Br   35  --   2.44819545E+02  3.52080105E+01 -5.11641828E-02  7.76672338E+00
  16   16   16     Br   35  --   2.75394193E+02  3.42392984E+01 -2.04814376E-01  7.72946578E+00
  17   17   17     Br   35  --   2.54459663E+02  3.53309308E+01 -1.16964405E+00  7.80817217E+00
  18   18   18     Br   35  --   2.53601613E+02  3.43039859E+01 -2.44673917E-02  7.78428404E+00
  19   19   19     Br   35  --   2.52853336E+02  3.59077133E+01 -6.86473052E-01  7.56722310E+00
  20   20   20     Br   35  --   2.55853198E+02  3.44451766E+01 -5.66171529E-01  7.72626811E+00
  21   21   21     Br   35  --   2.27878628E+02  3.80936082E+01  7.62464917E-01  7.68955903E+00
  22   22   22     Ag   47  --   1.54314716E+02  4.47915590E+01 -3.43774708E-02  1.84972927E+01
  23   23   23     Ba   56  --   1.87975130E+02  5.26887752E+01  6.40308858E-01  8.40979390E+00
  24   24   24     Ba   56  --   1.81589256E+02  5.27682516E+01  1.87612486E+00  8.40254777E+00
  25   25   25     Ba   56  --   1.98743045E+02  5.27676847E+01 -2.56798819E-02  8.39821572E+00
  26   26   26     Ba   56  --   1.80462730E+02  5.33362235E+01 -1.77742437E+00  8.41819991E+00
  27   27   27     Ba   56  --   1.84024336E+02  5.22511166E+01  2.78992488E-01  8.41649491E+00
------------------------------------------------------------------------------------------------
  Sum                            5.84246596E+03  1.00840464E+03 -4.96203079E-12  2.25000001E+02
```

The error bar is the root of the sum of the squares of the two changes in each element's mean. It covers the settings and the choice between these two functionals, and not the choice of how to divide space.

| Element | First run (e) | Lighter settings (e) | HSE06 (e) | ± |
| --- | --- | --- | --- | --- |
| Ba | +1.580 | +1.587 | +1.591 | 0.008 |
| Mg | +1.662 | +1.663 | +1.651 | 0.013 |
| Zn | +1.011 | +1.012 | +1.024 | 0.011 |
| Fe | +1.461 | +1.459 | +1.448 | 0.011 |
| Ag | +0.501 | +0.505 | +0.503 | 0.004 |
| Br | -0.696 | -0.698 | -0.699 | 0.002 |

Hirshfeld's rule divides space otherwise. It shares the density at each point among the atoms in proportion to their free, neutral densities, and usually gives smaller charges. Here it was applied to the smooth valence density of the first run.

```
* Integrated atomic properties
# Integrable properties 1 to 4
# Id   cp   ncp   Name  Z   mult     Volume            Pop             Lap          electrons
  1    1    1      Mg   12  --   1.55702225E+02  1.15788716E+01  2.23679653E+00  1.70954231E+00
  2    2    2      Fe   26  --   1.49780114E+02  2.50239273E+01  1.31036173E+00  1.55918904E+01
  3    3    3      Zn   30  --   1.45283280E+02  2.97490239E+01  4.40122165E-01  1.16570860E+01
  4    4    4      Br   35  --   1.97794311E+02  3.40394933E+01 -1.23117921E+00  7.22404538E+00
  5    5    5      Br   35  --   1.92268356E+02  3.36748695E+01 -1.07799950E+00  7.19946947E+00
  6    6    6      Br   35  --   1.84331015E+02  3.40809465E+01 -8.21946781E-01  7.11312143E+00
  7    7    7      Br   35  --   1.90449365E+02  3.97423924E+01 -1.10725279E+00  7.06176220E+00
  8    8    8      Br   35  --   2.19432170E+02  3.36569276E+01 -9.05218432E-01  7.13267437E+00
  9    9    9      Br   35  --   1.97184201E+02  3.39314610E+01 -1.21830232E+00  7.20063803E+00
  10   10   10     Br   35  --   1.92049283E+02  4.14144432E+01 -1.07306410E+00  7.11327970E+00
  11   11   11     Br   35  --   2.20173722E+02  3.42871624E+01 -8.42094774E-01  7.07761228E+00
  12   12   12     Br   35  --   1.81085881E+02  3.44508666E+01 -1.04946908E+00  7.06068613E+00
  13   13   13     Br   35  --   1.92270537E+02  3.43931119E+01 -1.21931650E+00  7.14748386E+00
  14   14   14     Br   35  --   1.92247737E+02  3.44252742E+01 -1.25124315E+00  7.17227615E+00
  15   15   15     Br   35  --   1.88319417E+02  3.37275985E+01 -1.29999952E+00  7.20102781E+00
  16   16   16     Br   35  --   2.07515784E+02  3.45065796E+01 -1.00446351E+00  7.16063625E+00
  17   17   17     Br   35  --   1.90354002E+02  3.38746761E+01 -1.35466281E+00  7.15802077E+00
  18   18   18     Br   35  --   1.88882505E+02  3.44129547E+01 -1.40255543E+00  7.17830870E+00
  19   19   19     Br   35  --   2.03932953E+02  3.36518981E+01 -9.50094801E-01  7.06515572E+00
  20   20   20     Br   35  --   1.93517038E+02  3.41383630E+01 -1.15122353E+00  7.18148684E+00
  21   21   21     Br   35  --   1.77742804E+02  3.54423906E+01 -1.17925917E+00  7.10999016E+00
  22   22   22     Ag   47  --   1.80044659E+02  4.52345788E+01  7.93477896E-02  1.87791539E+01
  23   23   23     Ba   56  --   3.37782667E+02  5.40765935E+01  3.19167259E+00  9.73664047E+00
  24   24   24     Ba   56  --   3.28859617E+02  8.58832521E+01  3.28074673E+00  9.75960616E+00
  25   25   25     Ba   56  --   3.73296152E+02  5.46119677E+01  3.12614744E+00  9.69283256E+00
  26   26   26     Ba   56  --   3.29515275E+02  5.52023053E+01  3.24593297E+00  9.75865679E+00
  27   27   27     Ba   56  --   3.32650893E+02  6.77342515E+01  3.22821747E+00  9.75691527E+00
------------------------------------------------------------------------------------------------
  Sum                            5.84246596E+03  1.05694618E+03  1.23355459E-09  2.24999999E+02
```

critic2 took 20.0 s, reading the grids included, with 16 threads (AMD EPYC).

| Element | Valence | Mean N | Hirshfeld charge (e) | Bader charge (e) |
| --- | --- | --- | --- | --- |
| Ba | 10 | 9.741 | +0.259 | +1.580 |
| Mg | 2 | 1.710 | +0.290 | +1.662 |
| Zn | 12 | 11.657 | +0.343 | +1.011 |
| Fe | 16 | 15.592 | +0.408 | +1.461 |
| Ag | 19 | 18.779 | +0.221 | +0.501 |
| Br | 7 | 7.142 | -0.142 | -0.696 |

The nominal charges are oxidation states that were assumed with the composition, and not calculated, so they need not be this structure's. Against them the mean Bader charges are Ba +1.58 for +2 (79%), Mg +1.66 for +2 (83%), Zn +1.01 for +2 (51%), Fe +1.46 for +2 (73%), Ag +0.50 for +2 (25%) and Br -0.70 for -1 (70%).

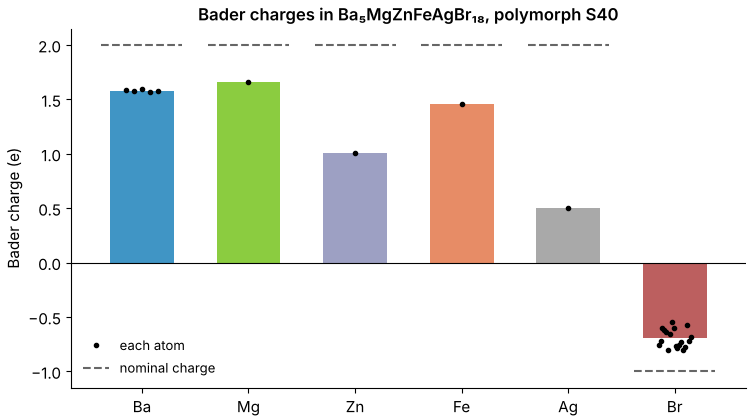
The Bader charge of each atom (dots) and each element's mean (bars), with the assumed nominal charges (dashed).

Neighbours are pairs with no third atom in the sphere that they span, and within 1.2 times either atom's nearest distance, with each distance scaled by the two covalent radii. A contact with under a fifth of the density of the densest one between the same elements is left out, as is one whose line dips twice. Along each pair's straight line the density of all electrons was interpolated, and its least value found. That lies close to the bond critical point of an unbent bond. It is low where closed shells touch, and higher where electrons are shared. Its place divides the distance into two radii.

| Pair | Distance (Å) | In the cell | Least density (e/Å³) | First radius (Å) | Second radius (Å) |
| --- | --- | --- | --- | --- | --- |
| Fe–Br8 | 2.336 | 1 | 0.556 | 1.05 | 1.28 |
| Fe–Br16 | 2.381 | 1 | 0.515 | 1.07 | 1.31 |
| Fe–Br9 | 2.386 | 1 | 0.508 | 1.07 | 1.31 |
| Fe–Br4 | 2.402 | 1 | 0.488 | 1.06 | 1.35 |
| Zn–Br3 | 2.380 | 1 | 0.470 | 1.05 | 1.33 |
| Zn–Br5 | 2.399 | 1 | 0.454 | 1.06 | 1.34 |
| Zn–Br7 | 2.400 | 1 | 0.448 | 1.06 | 1.34 |
| Zn–Br18 | 2.462 | 1 | 0.391 | 1.08 | 1.38 |
| Ag–Br13 | 2.723 | 1 | 0.293 | 1.31 | 1.42 |
| Ag–Br2 | 2.745 | 1 | 0.278 | 1.32 | 1.43 |
| Ag–Br17 | 2.825 | 1 | 0.240 | 1.36 | 1.47 |
| Ag–Br3 | 2.897 | 1 | 0.205 | 1.39 | 1.51 |
| Ag–Br10 | 2.971 | 1 | 0.181 | 1.43 | 1.54 |
| Mg–Br10 | 2.575 | 1 | 0.189 | 0.95 | 1.62 |
| Mg–Br11 | 2.585 | 1 | 0.192 | 0.96 | 1.63 |
| Mg–Br13 | 2.593 | 1 | 0.187 | 0.96 | 1.63 |
| Mg–Br6 | 2.607 | 1 | 0.181 | 0.96 | 1.64 |
| Mg–Br14 | 2.712 | 1 | 0.144 | 1.00 | 1.71 |
| Ba3–Br6 | 3.146 | 1 | 0.174 | 1.54 | 1.60 |
| Ba5–Br12 | 3.146 | 1 | 0.174 | 1.54 | 1.60 |
| Ba2–Br1 | 3.175 | 1 | 0.167 | 1.56 | 1.62 |
| Ba3–Br15 | 3.208 | 1 | 0.154 | 1.57 | 1.64 |
| Ba5–Br1 | 3.211 | 1 | 0.154 | 1.57 | 1.64 |
| Ba1–Br12 | 3.229 | 1 | 0.148 | 1.58 | 1.65 |
| Ba4–Br11 | 3.244 | 1 | 0.144 | 1.59 | 1.65 |
| Ba4–Br12 | 3.245 | 1 | 0.143 | 1.59 | 1.65 |
| Ba2–Br11 | 3.248 | 1 | 0.143 | 1.59 | 1.66 |
| Ba3–Br2 | 3.271 | 1 | 0.138 | 1.60 | 1.67 |
| Ba4–Br18 | 3.282 | 1 | 0.125 | 1.61 | 1.67 |
| Ba5–Br15 | 3.282 | 1 | 0.132 | 1.61 | 1.67 |
| Ba2–Br16 | 3.298 | 1 | 0.128 | 1.62 | 1.68 |
| Ba5–Br10 | 3.300 | 1 | 0.128 | 1.62 | 1.68 |
| Ba3–Br17 | 3.307 | 1 | 0.128 | 1.62 | 1.69 |
| Ba4–Br14 | 3.313 | 1 | 0.126 | 1.62 | 1.69 |
| Ba4–Br7 | 3.314 | 1 | 0.119 | 1.62 | 1.69 |
| Ba1–Br2 | 3.319 | 1 | 0.125 | 1.63 | 1.69 |
| Ba1–Br1 | 3.330 | 1 | 0.123 | 1.63 | 1.70 |
| Ba2–Br18 | 3.345 | 1 | 0.115 | 1.64 | 1.71 |
| Ba4–Br10 | 3.355 | 1 | 0.109 | 1.64 | 1.71 |
| Ba4–Br17 | 3.374 | 1 | 0.110 | 1.65 | 1.72 |
| Ba2–Br9 | 3.381 | 1 | 0.108 | 1.66 | 1.72 |
| Ba3–Br9 | 3.382 | 1 | 0.107 | 1.66 | 1.72 |
| Ba4–Br15 | 3.389 | 1 | 0.107 | 1.66 | 1.73 |
| Ba2–Br14 | 3.391 | 1 | 0.105 | 1.66 | 1.73 |
| Ba1–Br5 | 3.396 | 1 | 0.108 | 1.66 | 1.73 |
| Ba1–Br17 | 3.402 | 1 | 0.104 | 1.67 | 1.74 |
| Ba5–Br3 | 3.403 | 1 | 0.105 | 1.67 | 1.74 |
| Ba1–Br18 | 3.411 | 1 | 0.102 | 1.67 | 1.74 |
| Ba1–Br15 | 3.413 | 1 | 0.102 | 1.67 | 1.74 |
| Ba3–Br7 | 3.457 | 1 | 0.091 | 1.69 | 1.76 |
| Ba5–Br13 | 3.501 | 1 | 0.081 | 1.72 | 1.79 |
| Ba5–Br5 | 3.507 | 1 | 0.085 | 1.72 | 1.79 |
| Ba2–Br6 | 3.538 | 1 | 0.079 | 1.73 | 1.80 |
| Ba2–Br3 | 3.544 | 1 | 0.074 | 1.74 | 1.81 |
| Ba1–Br16 | 3.559 | 1 | 0.074 | 1.74 | 1.82 |
| Ba1–Br4 | 3.597 | 1 | 0.068 | 1.76 | 1.83 |
| Ba5–Br14 | 3.643 | 1 | 0.066 | 1.75 | 1.89 |
| Ba3–Br4 | 3.661 | 1 | 0.063 | 1.79 | 1.87 |
| Ba5–Br8 | 3.664 | 1 | 0.058 | 1.80 | 1.87 |
| Ba4–Br4 | 3.689 | 1 | 0.054 | 1.81 | 1.88 |
| Ba2–Br7 | 3.729 | 1 | 0.054 | 1.79 | 1.94 |
| Ba2–Br2 | 3.787 | 1 | 0.049 | 1.82 | 1.97 |
| Ba1–Ag | 4.264 | 1 | 0.032 | 2.05 | 2.22 |

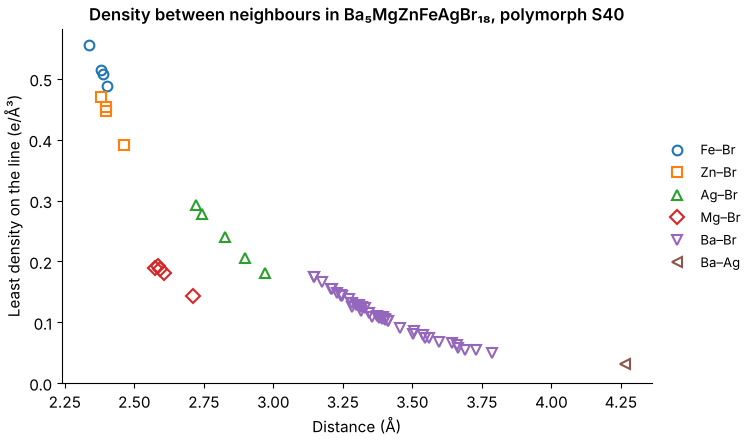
The least electron density on the straight line between each pair of neighbours, against their distance.

This is the density in e/Å³ along the densest contact of each pair of elements, against the share of the way from the first atom to the second.

| Share | Fe–Br, 2.34 Å | Zn–Br, 2.38 Å | Ag–Br, 2.72 Å | Mg–Br, 2.58 Å | Ba–Br, 3.15 Å | Ba–Ag, 4.26 Å |
| --- | --- | --- | --- | --- | --- | --- |
| 0.15 | 20.4 | 27.3 | 16.5 | 8.43 | 13.7 | 3.43 |
| 0.20 | 9.79 | 9.69 | 8.89 | 2.59 | 3.65 | 1.41 |
| 0.25 | 4.09 | 3.42 | 3.86 | 0.827 | 1.77 | 0.634 |
| 0.30 | 1.77 | 1.39 | 1.64 | 0.324 | 1.01 | 0.256 |
| 0.35 | 0.907 | 0.72 | 0.76 | 0.201 | 0.554 | 0.102 |
| 0.40 | 0.617 | 0.507 | 0.417 | 0.2 | 0.308 | 0.0487 |
| 0.45 | 0.556 | 0.471 | 0.304 | 0.25 | 0.198 | 0.0335 |
| 0.50 | 0.608 | 0.523 | 0.301 | 0.335 | 0.175 | 0.0325 |
| 0.55 | 0.735 | 0.648 | 0.372 | 0.463 | 0.216 | 0.0386 |
| 0.60 | 0.93 | 0.842 | 0.516 | 0.653 | 0.316 | 0.0529 |
| 0.65 | 1.2 | 1.11 | 0.753 | 0.922 | 0.496 | 0.0852 |
| 0.70 | 1.61 | 1.52 | 1.1 | 1.29 | 0.79 | 0.17 |
| 0.75 | 2.66 | 2.47 | 1.67 | 1.96 | 1.24 | 0.422 |
| 0.80 | 7.15 | 6.51 | 3.48 | 4.4 | 2.11 | 1.34 |
| 0.85 | 28.2 | 26 | 14 | 17.9 | 6.83 | 4.99 |

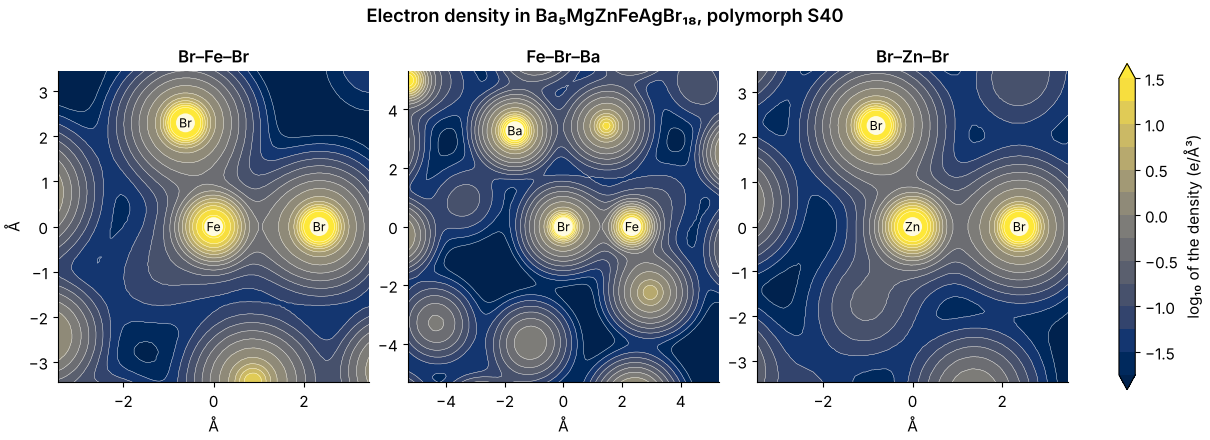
The density of all electrons in planes through Br–Fe–Br, Fe–Br–Ba and Br–Zn–Br, with contours a quarter of a decade apart. Atoms within 0.35 Å of a plane are labelled.

The electron localisation function, ELF, is near 1 where electrons pair, 0.5 in a uniform gas, and near 0 between closed shells. It was found from the smooth valence orbitals, as the mean of the two spins', on a grid of 56×60×60 points, so it is only qualitative near a nucleus, and means nothing inside the cores. These are its values along the same lines.

| Share | Fe–Br | Zn–Br | Ag–Br | Mg–Br | Ba–Br | Ba–Ag |
| --- | --- | --- | --- | --- | --- | --- |
| 0.25 | 0.51 | 0.09 | 0.56 | 0.23 | 0.90 | 0.85 |
| 0.30 | 0.32 | 0.16 | 0.42 | 0.45 | 0.87 | 0.64 |
| 0.35 | 0.19 | 0.19 | 0.25 | 0.64 | 0.74 | 0.20 |
| 0.40 | 0.22 | 0.20 | 0.14 | 0.75 | 0.41 | 0.03 |
| 0.45 | 0.39 | 0.33 | 0.12 | 0.81 | 0.15 | 0.02 |
| 0.50 | 0.59 | 0.58 | 0.23 | 0.85 | 0.14 | 0.03 |
| 0.55 | 0.76 | 0.77 | 0.51 | 0.87 | 0.38 | 0.04 |
| 0.60 | 0.83 | 0.83 | 0.75 | 0.88 | 0.70 | 0.07 |
| 0.65 | 0.85 | 0.85 | 0.84 | 0.89 | 0.84 | 0.10 |
| 0.70 | 0.83 | 0.84 | 0.86 | 0.88 | 0.88 | 0.15 |
| 0.75 | 0.78 | 0.80 | 0.85 | 0.85 | 0.88 | 0.24 |

| Pair | Mean ELF where the density is least |
| --- | --- |
| Fe–Br | 0.39 |
| Zn–Br | 0.27 |
| Ag–Br | 0.14 |
| Mg–Br | 0.67 |
| Ba–Br | 0.08 |
| Ba–Ag | 0.02 |

Only the outer shell of Mg counts in this ELF, which raises it beside that element even where a bond is ionic. A high value there doesn't show covalent bonding.

Its maxima above 0.6 that lie over 0.45 Å from every nucleus mark bonding pairs, lone pairs, or the closed outer shell of an anion or a cation. One this close to a heavy atom can lie inside its core. In a void with almost no density the function is unreliable. Those over 0.5 Å beyond the nearest atom's covalent radius aren't listed. This is the highest beside each site.

| Nearest site | ELF | Fractional position | Distance (Å) | Next nearest | Its distance (Å) |
| --- | --- | --- | --- | --- | --- |
| Ba3 | 0.92 | 0.589 0.517 0.517 | 0.84 | Br6 | 2.74 |
| Ba5 | 0.91 | 0.911 0.100 0.850 | 0.84 | Br12 | 2.83 |
| Ba1 | 0.91 | 0.250 0.400 0.950 | 0.84 | Br12 | 2.97 |
| Ba2 | 0.91 | 0.161 0.883 0.233 | 0.86 | Br11 | 2.79 |
| Ba4 | 0.91 | 0.375 0.050 0.600 | 0.84 | Br4 | 2.98 |
| Br16 | 0.91 | 0.946 0.483 0.133 | 0.82 | Fe | 2.70 |
| Br9 | 0.91 | 0.125 0.583 0.550 | 0.80 | Fe | 2.78 |
| Br5 | 0.91 | 0.679 0.267 0.183 | 0.83 | Zn | 2.89 |
| Br8 | 0.91 | 0.839 0.233 0.417 | 0.86 | Fe | 2.71 |
| Br3 | 0.90 | 0.821 0.833 0.133 | 0.86 | Ba2 | 2.78 |
| Br4 | 0.90 | 0.304 0.250 0.267 | 0.88 | Fe | 2.75 |
| Br7 | 0.90 | 0.357 0.867 0.350 | 0.87 | Zn | 2.76 |
| Br18 | 0.90 | 0.304 0.950 0.050 | 0.88 | Ba2 | 2.47 |
| Br13 | 0.90 | 0.893 0.517 0.867 | 0.78 | Mg | 2.89 |
| Br11 | 0.90 | 0.018 0.017 0.467 | 0.79 | Mg | 2.94 |
| Br1 | 0.90 | 0.000 0.183 0.183 | 0.86 | Fe | 3.07 |
| Br6 | 0.90 | 0.768 0.767 0.400 | 0.82 | Mg | 2.84 |
| Br10 | 0.90 | 0.661 0.950 0.617 | 0.81 | Mg | 2.92 |
| Br14 | 0.90 | 0.143 0.867 0.817 | 0.85 | Ba4 | 2.49 |
| Br2 | 0.89 | 0.375 0.667 0.133 | 0.80 | Ba2 | 3.04 |
| Br12 | 0.89 | 0.161 0.317 0.650 | 0.85 | Br9 | 2.77 |
| Br17 | 0.89 | 0.339 0.583 0.783 | 0.82 | Ba1 | 2.73 |
| Br15 | 0.89 | 0.625 0.250 0.733 | 0.86 | Ba5 | 2.45 |
| Ag | 0.62 | 0.607 0.650 0.967 | 0.54 | Br2 | 2.28 |

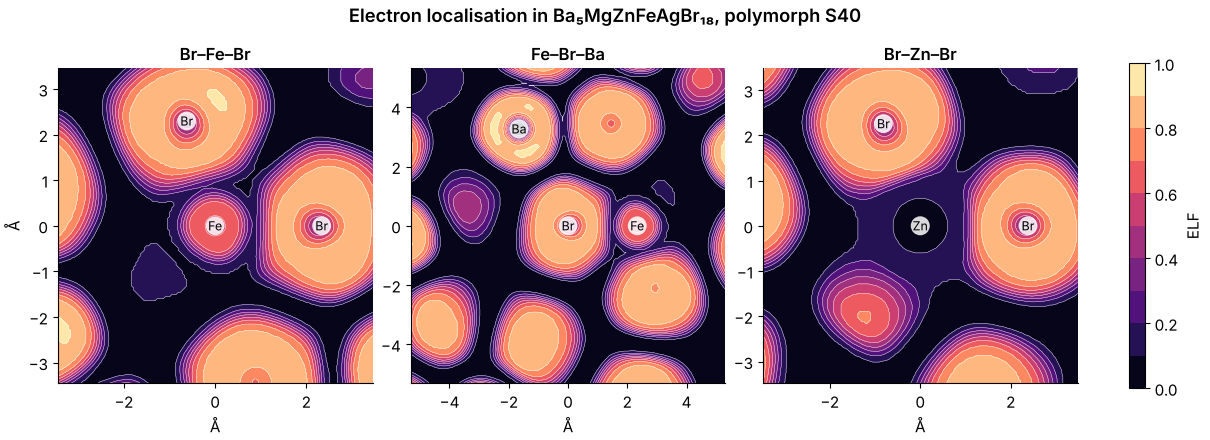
The electron localisation function of the valence electrons in planes through Br–Fe–Br, Fe–Br–Ba and Br–Zn–Br. Atoms within 0.35 Å of a plane are labelled, and values inside their cores mean nothing. Any specks or ragged edges where the density is low are numerical noise.

VASP averages an electron's electrostatic energy in the smooth density over a small sphere round each nucleus. Between atoms of one element, a lower energy tends to bind the core electrons more tightly. It isn't a core level, which also feels exchange and correlation, and the true shape of the atom's own shells inside its sphere. So calculated core levels can split by more or less. These are VASP's values in eV, with the atoms in order of atomic number.

```
 average (electrostatic) potential at core
       1 -42.8729       2 -97.4060       3 -71.9666       4 -67.2826       5 -67.6981
       6 -68.1875       7 -68.6773       8 -68.1320       9 -67.4832      10 -68.3205
      11 -68.3958      12 -68.6892      13 -67.8450      14 -67.5919      15 -67.4746
      16 -67.7317      17 -67.6586      18 -67.7345      19 -68.5907      20 -67.6809
      21 -68.2492      22 -95.9566      23 -90.7056      24 -90.6449      25 -90.8839
      26 -90.5284      27 -90.4937
```

| Site | Energy at the core (eV) | Below the element's mean (eV) | Madelung potential of the Bader charges (V) | Of the nominal charges (V) |
| --- | --- | --- | --- | --- |
| Ba1 | -90.706 | +0.05 | -10.36 | -13.29 |
| Ba2 | -90.645 | -0.01 | -10.58 | -14.19 |
| Ba3 | -90.884 | +0.23 | -10.46 | -13.77 |
| Ba4 | -90.528 | -0.12 | -10.91 | -14.04 |
| Ba5 | -90.494 | -0.16 | -10.68 | -13.68 |
| Mg | -42.873 | 0.00 | -13.40 | -16.06 |
| Zn | -71.967 | 0.00 | -9.22 | -15.58 |
| Fe | -97.406 | 0.00 | -11.57 | -18.63 |
| Ag | -95.957 | 0.00 | -5.68 | -12.85 |
| Br1 | -67.283 | -0.69 | +5.58 | +6.41 |
| Br2 | -67.698 | -0.27 | +5.56 | +9.50 |
| Br3 | -68.188 | +0.22 | +4.67 | +10.59 |
| Br4 | -68.677 | +0.71 | +5.92 | +7.66 |
| Br5 | -68.132 | +0.16 | +4.90 | +8.65 |
| Br6 | -67.483 | -0.48 | +6.69 | +7.88 |
| Br7 | -68.320 | +0.35 | +5.50 | +8.95 |
| Br8 | -68.396 | +0.43 | +4.46 | +6.22 |
| Br9 | -68.689 | +0.72 | +6.20 | +7.91 |
| Br10 | -67.845 | -0.12 | +6.51 | +10.08 |
| Br11 | -67.592 | -0.38 | +6.48 | +7.06 |
| Br12 | -67.475 | -0.49 | +6.09 | +6.83 |
| Br13 | -67.732 | -0.24 | +5.46 | +9.02 |
| Br14 | -67.659 | -0.31 | +6.47 | +8.07 |
| Br15 | -67.734 | -0.23 | +6.28 | +7.94 |
| Br16 | -68.591 | +0.62 | +5.14 | +7.36 |
| Br17 | -67.681 | -0.29 | +5.24 | +8.91 |
| Br18 | -68.249 | +0.28 | +6.15 | +10.38 |

The Madelung potentials are Ewald sums over point charges at the other nuclei. A higher one binds electrons more tightly, but it leaves out the atom's own charge and the shapes of its neighbours, so it need not follow small shifts. Their energy, E = ½ Σ qV, is -3.85 eV per atom with the Bader charges and -7.66 with the nominal ones.

## Thermal expansion and heat capacity of polymorph S40

The phonons here are calculated in the learned interatomic potential that was used for the structure search.

A harmonic crystal doesn't expand. A real one does because its frequencies change with strain, so that straining it can lower the phonons' free energy at the cost of some elastic energy. Two routes are taken. The first expands to first order about the static structure, which gives every direction. The second finds the least of the free energy over several volumes, which also gives the bulk modulus against temperature, but it keeps the static shape of the cell at each volume. Neither includes the change of frequency that the phonons' own amplitudes bring.

### Polymorph S40

The structure (P1, 27 atoms) was taken from DFT and relaxed again in the learned potential, since phonons need a structure at rest in the forces that are used. Its volume went from 32.065 to 31.650 Å³ per atom, a change of −1.3%, and the furthest that an atom moved within the cell was 0.071 Å. The conventional cell is then a = 9.334, b = 9.594 and c = 9.699 Å, with α = 80.0°, β = 87.3° and γ = 89.4°.

The force constants come from moving each of the 27 atoms of the primitive cell by ±0.02 Å along three axes, in a supercell of 216 atoms whose shortest repeat is 19.4 Å. On a mesh of 8×8×8 wave vectors, which avoids Γ, the frequencies reach 9.35 THz and average 3.12 THz. The lowest is 0.12 THz, so none is imaginary.

The mesh's modes are spread as follows, per atom of the crystal. Each mode is divided among the elements by their shares of its kinetic energy.

| Frequency (THz) | All | Mg | Fe | Zn | Br | Ag | Ba |
| --- | --- | --- | --- | --- | --- | --- | --- |
| 0.00 to 0.31 | 0.0058 | 0.0001 | 0.0002 | 0.0002 | 0.0035 | 0.0003 | 0.0017 |
| 0.31 to 0.62 | 0.0433 | 0.0003 | 0.0014 | 0.0011 | 0.0252 | 0.0035 | 0.0118 |
| 0.62 to 0.94 | 0.1317 | 0.0006 | 0.0044 | 0.0027 | 0.0706 | 0.0206 | 0.0328 |
| 0.94 to 1.25 | 0.1950 | 0.0011 | 0.0050 | 0.0045 | 0.1057 | 0.0251 | 0.0537 |
| 1.25 to 1.56 | 0.2199 | 0.0014 | 0.0054 | 0.0056 | 0.1281 | 0.0185 | 0.0610 |
| 1.56 to 1.87 | 0.2461 | 0.0015 | 0.0055 | 0.0066 | 0.1640 | 0.0064 | 0.0621 |
| 1.87 to 2.18 | 0.2367 | 0.0013 | 0.0046 | 0.0062 | 0.1625 | 0.0046 | 0.0575 |
| 2.18 to 2.49 | 0.2471 | 0.0016 | 0.0041 | 0.0056 | 0.1844 | 0.0041 | 0.0473 |
| 2.49 to 2.81 | 0.2215 | 0.0020 | 0.0032 | 0.0066 | 0.1681 | 0.0036 | 0.0381 |
| 2.81 to 3.12 | 0.2588 | 0.0027 | 0.0019 | 0.0040 | 0.2017 | 0.0047 | 0.0438 |
| 3.12 to 3.43 | 0.2166 | 0.0020 | 0.0010 | 0.0031 | 0.1674 | 0.0026 | 0.0406 |
| 3.43 to 3.74 | 0.2106 | 0.0010 | 0.0007 | 0.0026 | 0.1625 | 0.0031 | 0.0407 |
| 3.74 to 4.05 | 0.1505 | 0.0007 | 0.0004 | 0.0012 | 0.1148 | 0.0036 | 0.0298 |
| 4.05 to 4.36 | 0.1139 | 0.0004 | 0.0001 | 0.0003 | 0.0854 | 0.0096 | 0.0180 |
| 4.36 to 4.68 | 0.0686 | 0.0005 | 0.0000 | 0.0001 | 0.0561 | 0.0006 | 0.0114 |
| 4.68 to 4.99 | 0.0266 | 0.0004 | 0.0000 | 0.0001 | 0.0229 | 0.0001 | 0.0031 |
| 5.30 to 5.61 | 0.0370 | 0.0000 | 0.0000 | 0.0026 | 0.0339 | 0.0000 | 0.0005 |
| 5.61 to 5.92 | 0.0741 | 0.0003 | 0.0003 | 0.0143 | 0.0588 | 0.0000 | 0.0004 |
| 6.86 to 7.17 | 0.0741 | 0.0275 | 0.0009 | 0.0224 | 0.0228 | 0.0000 | 0.0004 |
| 7.17 to 7.48 | 0.0741 | 0.0277 | 0.0041 | 0.0206 | 0.0212 | 0.0001 | 0.0004 |
| 7.48 to 7.79 | 0.0187 | 0.0024 | 0.0098 | 0.0002 | 0.0063 | 0.0000 | 0.0001 |
| 7.79 to 8.11 | 0.0554 | 0.0044 | 0.0309 | 0.0006 | 0.0192 | 0.0000 | 0.0003 |
| 8.42 to 8.73 | 0.0370 | 0.0306 | 0.0012 | 0.0001 | 0.0049 | 0.0001 | 0.0002 |
| 9.04 to 9.35 | 0.0370 | 0.0007 | 0.0260 | 0.0000 | 0.0102 | 0.0000 | 0.0001 |

#### Heat capacity and entropy

With x = hν/kT, a mode adds k·x²eˣ/(eˣ − 1)² to the heat capacity, k[x/(eˣ − 1) − ln(1 − e⁻ˣ)] to the entropy, and hν/2 + kT ln(1 − e⁻ˣ) to the free energy. These are averaged over the mesh, and given per atom. The mean square frequency is 13.50 THz², which corresponds to a Debye temperature of (h/k)·√(5⟨ν²⟩/3) = 228 K.

| T (K) | Free energy (meV) | Energy (meV) | Entropy (k) | Cv (k) | Cv (J/(g K)) |
| --- | --- | --- | --- | --- | --- |
| 0 | 19.38 | 19.38 | 0.0000 | 0.0000 | 0.0000 |
| 30 | 18.92 | 20.33 | 0.5451 | 0.9765 | 0.0922 |
| 40 | 18.31 | 21.35 | 0.8810 | 1.3639 | 0.1287 |
| 50 | 17.40 | 22.66 | 1.2196 | 1.6691 | 0.1575 |
| 75 | 13.91 | 26.84 | 2.0003 | 2.1639 | 0.2043 |
| 100 | 8.87 | 31.83 | 2.6641 | 2.4389 | 0.2302 |
| 125 | 2.51 | 37.27 | 3.2274 | 2.6030 | 0.2457 |
| 150 | −4.98 | 43.00 | 3.7118 | 2.7068 | 0.2555 |
| 200 | −22.76 | 54.94 | 4.5086 | 2.8237 | 0.2665 |
| 250 | −43.60 | 67.25 | 5.1457 | 2.8833 | 0.2722 |
| 300 | −66.95 | 79.76 | 5.6747 | 2.9174 | 0.2754 |
| 350 | −92.39 | 92.37 | 6.1261 | 2.9386 | 0.2774 |
| 400 | −119.65 | 105.07 | 6.5195 | 2.9526 | 0.2787 |
| 450 | −148.51 | 117.81 | 6.8679 | 2.9624 | 0.2796 |
| 500 | −178.79 | 130.59 | 7.1804 | 2.9694 | 0.2803 |
| 600 | −243.07 | 156.22 | 7.7226 | 2.9787 | 0.2812 |
| 700 | −311.65 | 181.92 | 8.1823 | 2.9843 | 0.2817 |
| 800 | −383.91 | 207.65 | 8.5810 | 2.9879 | 0.2820 |
| 900 | −459.40 | 233.41 | 8.9331 | 2.9905 | 0.2823 |
| 1000 | −537.76 | 259.19 | 9.2483 | 2.9923 | 0.2824 |

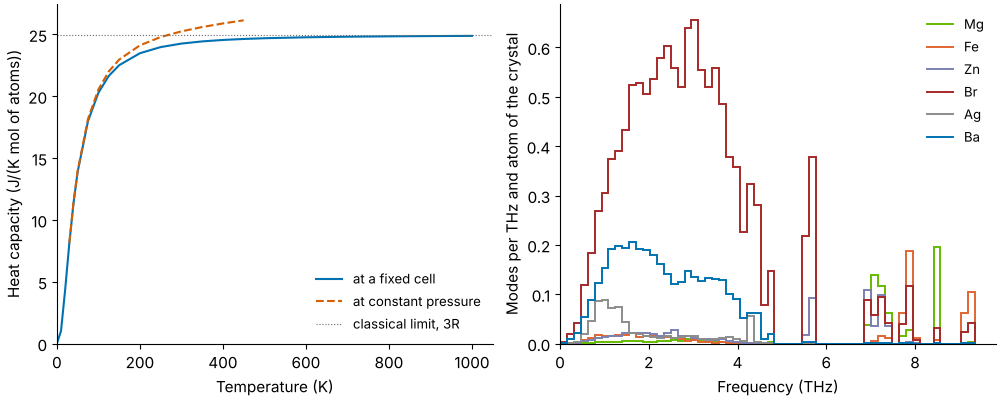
The lattice's heat capacity in S40 (left), and the density of the phonons from which it comes, divided among the elements by their shares of each mode's kinetic energy (right). The curve at constant pressure ends before the strain from warming passes 1.7% in the mean or 3% in one direction.

#### Stiffness

The cell was strained by ±0.6% in each of the six Voigt directions, with shears as engineering strains, and its atoms were relaxed each time. x, y and z are the Cartesian axes in which the conventional cell's unit vectors are a = (1.000, 0.000, 0.000), b = (0.010, 1.000, 0.000), c = (0.047, 0.172, 0.984). Stresses are in GPa, and positive in tension.

| Strain | xx | yy | zz | yz | xz | xy | Energy (meV/atom) | Largest shift (Å) |
| --- | --- | --- | --- | --- | --- | --- | --- | --- |
| +xx | 0.206 | 0.058 | 0.082 | −0.011 | −0.015 | 0.025 | 0.127 | 0.023 |
| −xx | −0.220 | −0.062 | −0.088 | 0.008 | 0.015 | −0.025 | 0.129 | 0.021 |
| +yy | 0.060 | 0.217 | 0.071 | −0.016 | 0.001 | 0.011 | 0.133 | 0.025 |
| −yy | −0.063 | −0.229 | −0.074 | 0.016 | −0.001 | −0.012 | 0.137 | 0.024 |
| +zz | 0.084 | 0.071 | 0.227 | −0.011 | −0.008 | 0.014 | 0.139 | 0.022 |
| −zz | −0.087 | −0.073 | −0.234 | 0.007 | 0.010 | −0.019 | 0.138 | 0.026 |
| +yz | −0.009 | −0.015 | −0.009 | 0.040 | −0.001 | −0.009 | 0.024 | 0.014 |
| −yz | 0.009 | 0.016 | 0.010 | −0.042 | 0.001 | 0.008 | 0.029 | 0.015 |
| +xz | −0.017 | 0.000 | −0.009 | −0.001 | 0.048 | 0.006 | 0.031 | 0.016 |
| −xz | 0.014 | −0.001 | 0.008 | 0.001 | −0.046 | −0.006 | 0.027 | 0.017 |
| +xy | 0.023 | 0.011 | 0.016 | −0.009 | 0.006 | 0.037 | 0.022 | 0.019 |
| −xy | −0.026 | −0.012 | −0.015 | 0.008 | −0.006 | −0.037 | 0.025 | 0.019 |

Each column of the stiffness is the difference between two such stresses over 0.012. So C₁₁ = (0.206 − (−0.220))/0.012 = 35.4 GPa. Making the matrix symmetric and giving it the relaxed structure's symmetry changes no entry by more than 0.2 GPa.

| C (GPa) | xx | yy | zz | yz | xz | xy |
| --- | --- | --- | --- | --- | --- | --- |
| xx | 35.4 | 10.1 | 14.2 | −1.6 | −2.6 | 4.1 |
| yy | 10.1 | 37.2 | 12.0 | −2.6 | 0.1 | 1.9 |
| zz | 14.2 | 12.0 | 38.4 | −1.6 | −1.4 | 2.7 |
| yz | −1.6 | −2.6 | −1.6 | 6.9 | −0.1 | −1.4 |
| xz | −2.6 | 0.1 | −1.4 | −0.1 | 7.8 | 1.1 |
| xy | 4.1 | 1.9 | 2.7 | −1.4 | 1.1 | 6.2 |

Its least eigenvalue is 4.4 GPa, so it resists every strain. Its inverse is the compliance S, and one over the sum of S's upper left nine entries is the static bulk modulus under even pressure, 18.3 GPa.

#### Grüneisen parameters

The force constants were calculated again in each of the twelve strained cells. A mode with eigenvector e and angular frequency ω then has γᵢ = −⟨e|∂D/∂εᵢ|e⟩/(2ω²) = −∂ln ω/∂εᵢ, where D is the dynamical matrix, and its volume parameter is the mean of γ along x, y and z. The optical modes at Γ are these. Modes within 0.005 THz share their mean. No separate long-range electric term is added to the phonons, so the splitting of longitudinal from transverse optical modes is missing at Γ and rough near it.

| Mode | THz | Mostly | γ xx | γ yy | γ zz | γ volume |
| --- | --- | --- | --- | --- | --- | --- |
| 4 | 0.76 | Br 39% | −3.81 | 7.06 | −4.57 | −0.44 |
| 5 | 0.81 | Br 56% | −1.11 | 1.19 | −1.29 | −0.40 |
| 6 | 0.88 | Br 61% | 3.77 | 2.68 | −0.99 | 1.82 |
| 7 | 0.96 | Br 53% | 1.40 | 4.28 | 1.30 | 2.33 |
| 8 | 1.03 | Br 57% | 2.28 | 2.73 | −0.39 | 1.54 |
| 9 | 1.13 | Br 60% | 3.43 | 2.29 | 1.29 | 2.34 |
| 10 | 1.21 | Ba 52% | 3.75 | 2.46 | 1.54 | 2.58 |
| 11 | 1.25 | Br 56% | 0.93 | 1.76 | 0.14 | 0.95 |
| 12 | 1.30 | Br 61% | 3.17 | 3.19 | 2.15 | 2.84 |
| 13 | 1.35 | Br 55% | 1.24 | 0.85 | 0.57 | 0.88 |
| 14 | 1.39 | Br 58% | 1.46 | 1.40 | 0.59 | 1.15 |
| 15 | 1.43 | Br 55% | 2.08 | 1.53 | 0.07 | 1.23 |
| 16 | 1.48 | Br 67% | 1.81 | 1.85 | 1.86 | 1.84 |
| 17 | 1.59 | Br 64% | 1.53 | 1.70 | 1.49 | 1.57 |
| 18 | 1.62 | Br 59% | 1.40 | 2.26 | 0.65 | 1.44 |
| 19 | 1.63 | Br 62% | 0.98 | 1.02 | 0.59 | 0.86 |
| 20 | 1.74 | Br 74% | 1.41 | 0.79 | 0.55 | 0.92 |
| 21 | 1.79 | Br 74% | 2.49 | 2.27 | 1.58 | 2.11 |
| 22 | 1.85 | Br 50% | 0.99 | 1.75 | 1.74 | 1.50 |
| 23 | 1.88 | Br 84% | 1.30 | 2.21 | 1.71 | 1.74 |
| 24 | 1.93 | Br 70% | 1.39 | 1.81 | 2.48 | 1.89 |
| 25 | 1.94 | Br 63% | 0.88 | 1.48 | 1.39 | 1.25 |
| 26 | 2.04 | Br 72% | 1.01 | 1.73 | 1.49 | 1.41 |
| 27 | 2.07 | Br 71% | 1.46 | 1.52 | 1.68 | 1.55 |
| 28 | 2.14 | Br 68% | 0.92 | 1.03 | 1.63 | 1.20 |
| 29 | 2.16 | Br 67% | 1.13 | 2.10 | 1.42 | 1.55 |
| 30 | 2.23 | Br 82% | 1.12 | 1.59 | 1.30 | 1.34 |
| 31 | 2.29 | Br 80% | 1.35 | 1.57 | 1.13 | 1.35 |
| 32 | 2.31 | Br 82% | 1.15 | 2.25 | 1.39 | 1.60 |
| 33 | 2.34 | Br 71% | 1.03 | 1.21 | 1.86 | 1.37 |
| 34 | 2.37 | Br 73% | 1.39 | 2.29 | 1.35 | 1.68 |
| 35 | 2.46 | Br 78% | 1.33 | 2.35 | 1.58 | 1.76 |
| 36 | 2.50 | Br 84% | 0.62 | 0.95 | 1.86 | 1.14 |
| 37 | 2.52 | Br 61% | 1.07 | 1.66 | 1.35 | 1.36 |
| 38 | 2.59 | Br 78% | 1.23 | 1.56 | 1.67 | 1.49 |
| 39 | 2.61 | Br 72% | 0.82 | 1.22 | 2.14 | 1.40 |
| 40 | 2.67 | Br 70% | 0.95 | 0.93 | 1.24 | 1.04 |
| 41 | 2.78 | Br 65% | 1.24 | 1.48 | 2.21 | 1.64 |
| 42 | 2.80 | Br 68% | 0.60 | 2.03 | 1.89 | 1.51 |
| 43 | 2.84 | Br 79% | 1.06 | 1.37 | 1.49 | 1.31 |
| 44 | 2.90 | Br 78% | 1.53 | 1.52 | 1.91 | 1.65 |
| 45 | 2.94 | Br 84% | 0.97 | 2.03 | 1.84 | 1.62 |
| 46 | 2.96 | Br 83% | 1.14 | 1.80 | 1.68 | 1.54 |
| 47 | 2.99 | Br 76% | 1.54 | 1.24 | 1.60 | 1.46 |
| 48 | 3.08 | Br 78% | 1.19 | 1.62 | 2.76 | 1.85 |
| 49 | 3.10 | Br 75% | 1.81 | 1.70 | 1.71 | 1.74 |
| 50 | 3.14 | Br 81% | 2.23 | 1.71 | 1.64 | 1.86 |
| 51 | 3.27 | Br 67% | 1.21 | 1.13 | 2.44 | 1.59 |
| 52 | 3.28 | Br 72% | 1.17 | 1.33 | 1.36 | 1.29 |
| 53 | 3.33 | Br 78% | 1.69 | 1.10 | 1.43 | 1.41 |
| 54 | 3.37 | Br 82% | 1.07 | 1.44 | 1.43 | 1.32 |
| 55 | 3.44 | Br 80% | 1.46 | 1.50 | 1.09 | 1.35 |
| 56 | 3.45 | Br 78% | 2.08 | 1.64 | 1.04 | 1.59 |
| 57 | 3.49 | Br 67% | 1.51 | 1.21 | 1.40 | 1.38 |
| 58 | 3.51 | Br 83% | 1.07 | 1.50 | 1.76 | 1.44 |
| 59 | 3.63 | Br 61% | 0.96 | 2.02 | 1.19 | 1.39 |
| 60 | 3.69 | Br 75% | 0.93 | 1.18 | 1.28 | 1.13 |
| 61 | 3.76 | Br 71% | 1.38 | 1.20 | 1.51 | 1.36 |
| 62 | 3.84 | Br 71% | 1.61 | 1.11 | 1.68 | 1.47 |
| 63 | 3.89 | Br 81% | 1.45 | 1.09 | 1.23 | 1.26 |
| 64 | 3.93 | Br 87% | 1.00 | 1.83 | 1.34 | 1.39 |
| 65 | 3.99 | Br 85% | 0.37 | 1.99 | 0.61 | 0.99 |
| 66 | 4.07 | Br 78% | 1.20 | 1.30 | 1.53 | 1.34 |
| 67 | 4.22 | Br 75% | 1.56 | 0.12 | 1.19 | 0.95 |
| 68 | 4.31 | Br 76% | 0.93 | 0.23 | 1.01 | 0.72 |
| 69 | 4.43 | Br 89% | 0.76 | 0.34 | 1.11 | 0.74 |
| 70 | 4.63 | Br 92% | 1.22 | 0.76 | 0.67 | 0.88 |
| 71 | 5.49 | Br 90% | 0.24 | 0.28 | 0.61 | 0.38 |
| 72 | 5.68 | Br 64% | 0.81 | −0.37 | 0.36 | 0.27 |
| 73 | 5.76 | Br 98% | 0.15 | 0.00 | −0.24 | −0.03 |
| 74 | 6.95 | Zn 53% | 0.49 | 0.50 | 0.81 | 0.60 |
| 75 | 7.05 | Mg 78% | 0.57 | 0.83 | 1.69 | 1.03 |
| 76 | 7.20 | Mg 38% | 0.56 | 0.43 | 0.63 | 0.54 |
| 77 | 7.24 | Mg 34% | 0.49 | 0.47 | 0.53 | 0.50 |
| 78 | 7.76 | Fe 53% | −0.12 | −0.39 | 0.07 | −0.15 |
| 79 | 7.85 | Fe 61% | 0.50 | 0.01 | −1.50 | −0.33 |
| 80 | 8.49 | Mg 85% | 0.95 | 0.79 | 0.06 | 0.60 |
| 81 | 9.16 | Fe 71% | 0.03 | 0.05 | −0.34 | −0.08 |

Over the whole mesh, with the branches numbered by frequency at each wave vector:

| Branch | Range (THz) | Mean γ | Its standard deviation | Heat capacity at 300 K (k) | Mostly |
| --- | --- | --- | --- | --- | --- |
| 1 | 0.12 to 0.71 | 2.19 | 1.85 | 0.999 | Br 58% |
| 2 | 0.15 to 0.86 | 1.75 | 1.47 | 0.999 | Br 58% |
| 3 | 0.24 to 0.91 | 1.99 | 1.35 | 0.999 | Br 53% |
| 4 | 0.69 to 0.95 | 1.24 | 1.11 | 0.999 | Br 54% |
| 5 | 0.81 to 1.02 | 1.16 | 1.34 | 0.998 | Br 51% |
| 6 | 0.87 to 1.07 | 1.14 | 0.95 | 0.998 | Br 53% |
| 7 | 0.94 to 1.12 | 1.05 | 0.82 | 0.998 | Br 52% |
| 8 | 1.01 to 1.17 | 1.49 | 0.67 | 0.997 | Br 57% |
| 9 | 1.09 to 1.24 | 1.61 | 0.49 | 0.997 | Br 55% |
| 10 | 1.15 to 1.28 | 1.78 | 0.52 | 0.997 | Br 55% |
| 11 | 1.19 to 1.33 | 1.64 | 0.38 | 0.997 | Br 55% |
| 12 | 1.25 to 1.38 | 1.74 | 0.42 | 0.996 | Br 56% |
| 13 | 1.31 to 1.43 | 1.57 | 0.41 | 0.996 | Br 57% |
| 14 | 1.38 to 1.48 | 1.53 | 0.34 | 0.996 | Br 59% |
| 15 | 1.43 to 1.52 | 1.49 | 0.31 | 0.995 | Br 59% |
| 16 | 1.47 to 1.58 | 1.41 | 0.31 | 0.995 | Br 63% |
| 17 | 1.53 to 1.62 | 1.51 | 0.39 | 0.995 | Br 65% |
| 18 | 1.58 to 1.66 | 1.61 | 0.37 | 0.994 | Br 66% |
| 19 | 1.60 to 1.72 | 1.45 | 0.33 | 0.994 | Br 66% |
| 20 | 1.64 to 1.77 | 1.46 | 0.27 | 0.994 | Br 67% |
| 21 | 1.68 to 1.82 | 1.47 | 0.27 | 0.993 | Br 67% |
| 22 | 1.75 to 1.87 | 1.47 | 0.22 | 0.993 | Br 67% |
| 23 | 1.82 to 1.91 | 1.43 | 0.20 | 0.993 | Br 68% |
| 24 | 1.85 to 1.96 | 1.49 | 0.20 | 0.992 | Br 67% |
| 25 | 1.90 to 2.01 | 1.48 | 0.20 | 0.992 | Br 67% |
| 26 | 1.95 to 2.07 | 1.43 | 0.20 | 0.991 | Br 68% |
| 27 | 1.98 to 2.11 | 1.44 | 0.19 | 0.991 | Br 67% |
| 28 | 2.06 to 2.14 | 1.52 | 0.21 | 0.991 | Br 70% |
| 29 | 2.10 to 2.20 | 1.47 | 0.17 | 0.990 | Br 73% |
| 30 | 2.15 to 2.24 | 1.40 | 0.18 | 0.990 | Br 73% |
| 31 | 2.21 to 2.31 | 1.46 | 0.17 | 0.989 | Br 73% |
| 32 | 2.25 to 2.35 | 1.47 | 0.15 | 0.989 | Br 75% |
| 33 | 2.29 to 2.39 | 1.48 | 0.14 | 0.988 | Br 74% |
| 34 | 2.35 to 2.43 | 1.52 | 0.15 | 0.988 | Br 76% |
| 35 | 2.39 to 2.48 | 1.55 | 0.19 | 0.987 | Br 76% |
| 36 | 2.45 to 2.52 | 1.42 | 0.18 | 0.987 | Br 75% |
| 37 | 2.49 to 2.57 | 1.42 | 0.14 | 0.986 | Br 76% |
| 38 | 2.54 to 2.62 | 1.30 | 0.15 | 0.986 | Br 77% |
| 39 | 2.57 to 2.68 | 1.34 | 0.14 | 0.985 | Br 76% |
| 40 | 2.63 to 2.72 | 1.40 | 0.14 | 0.985 | Br 75% |
| 41 | 2.69 to 2.78 | 1.40 | 0.13 | 0.984 | Br 76% |
| 42 | 2.74 to 2.84 | 1.39 | 0.16 | 0.984 | Br 76% |
| 43 | 2.79 to 2.89 | 1.44 | 0.17 | 0.983 | Br 75% |
| 44 | 2.83 to 2.92 | 1.44 | 0.15 | 0.982 | Br 76% |
| 45 | 2.88 to 2.99 | 1.46 | 0.16 | 0.982 | Br 79% |
| 46 | 2.92 to 3.01 | 1.42 | 0.16 | 0.981 | Br 81% |
| 47 | 2.98 to 3.06 | 1.49 | 0.15 | 0.981 | Br 79% |
| 48 | 3.02 to 3.09 | 1.59 | 0.21 | 0.980 | Br 78% |
| 49 | 3.07 to 3.15 | 1.62 | 0.16 | 0.980 | Br 78% |
| 50 | 3.11 to 3.20 | 1.59 | 0.16 | 0.979 | Br 79% |
| 51 | 3.15 to 3.27 | 1.56 | 0.14 | 0.978 | Br 78% |
| 52 | 3.20 to 3.31 | 1.53 | 0.15 | 0.978 | Br 78% |
| 53 | 3.26 to 3.37 | 1.45 | 0.14 | 0.977 | Br 76% |
| 54 | 3.32 to 3.42 | 1.41 | 0.10 | 0.976 | Br 77% |
| 55 | 3.36 to 3.45 | 1.46 | 0.11 | 0.975 | Br 77% |
| 56 | 3.44 to 3.52 | 1.43 | 0.10 | 0.975 | Br 79% |
| 57 | 3.48 to 3.56 | 1.43 | 0.08 | 0.974 | Br 78% |
| 58 | 3.51 to 3.62 | 1.40 | 0.10 | 0.973 | Br 76% |
| 59 | 3.57 to 3.68 | 1.39 | 0.11 | 0.972 | Br 76% |
| 60 | 3.66 to 3.74 | 1.32 | 0.12 | 0.971 | Br 76% |
| 61 | 3.70 to 3.80 | 1.26 | 0.13 | 0.971 | Br 76% |
| 62 | 3.78 to 3.91 | 1.29 | 0.12 | 0.969 | Br 76% |
| 63 | 3.85 to 3.96 | 1.28 | 0.11 | 0.968 | Br 75% |
| 64 | 3.91 to 4.07 | 1.35 | 0.15 | 0.967 | Br 76% |
| 65 | 4.00 to 4.16 | 1.14 | 0.12 | 0.965 | Br 80% |
| 66 | 4.07 to 4.31 | 1.01 | 0.24 | 0.964 | Br 76% |
| 67 | 4.23 to 4.34 | 0.60 | 0.35 | 0.962 | Br 72% |
| 68 | 4.31 to 4.48 | 1.08 | 0.28 | 0.960 | Br 76% |
| 69 | 4.43 to 4.57 | 0.88 | 0.15 | 0.958 | Br 82% |
| 70 | 4.63 to 4.80 | 0.92 | 0.02 | 0.954 | Br 87% |
| 71 | 5.49 to 5.55 | 0.41 | 0.02 | 0.938 | Br 91% |
| 72 | 5.67 to 5.72 | 0.11 | 0.08 | 0.933 | Br 81% |
| 73 | 5.71 to 5.76 | 0.13 | 0.08 | 0.933 | Br 78% |
| 74 | 6.89 to 7.01 | 0.73 | 0.06 | 0.903 | Zn 46% |
| 75 | 7.04 to 7.15 | 0.70 | 0.22 | 0.899 | Mg 58% |
| 76 | 7.17 to 7.25 | 0.58 | 0.13 | 0.896 | Mg 35% |
| 77 | 7.24 to 7.48 | 0.56 | 0.08 | 0.893 | Mg 40% |
| 78 | 7.73 to 7.86 | −0.13 | 0.03 | 0.880 | Fe 51% |
| 79 | 7.84 to 7.97 | −0.28 | 0.06 | 0.877 | Fe 59% |
| 80 | 8.49 to 8.57 | 0.58 | 0.02 | 0.858 | Mg 83% |
| 81 | 9.15 to 9.35 | −0.06 | 0.02 | 0.837 | Fe 70% |

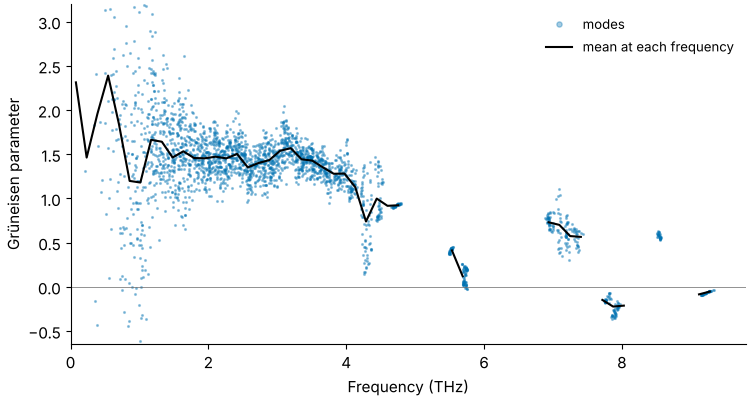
The volume Grüneisen parameters of 2,500 modes of S40 picked at random from the mesh, of which 24 lie outside the plot. A positive one softens as the crystal swells. Modes with a negative one hold 4.5% of the heat capacity at 300 K.

#### Expansion to first order

Warming at a fixed cell builds up a thermal pressure, positive in compression, whose slope with temperature is Σ c·γᵢ/V over the modes, where c is a mode's heat capacity. Letting the cell yield turns that into α = S·Σ c·γ/V. At 300 K, Cv = 2.9174 k per atom and V = 31.650 Å³ per atom, so Cv/V = 1.2726 MPa/K.

| Direction | γ, weighted by heat capacity | Thermal pressure's slope (MPa/K) | α (10⁻⁶/K) |
| --- | --- | --- | --- |
| xx | 1.219 | 1.551 | 19.95 |
| yy | 1.515 | 1.928 | 42.83 |
| zz | 1.128 | 1.436 | 13.85 |
| yz | 0.105 | 0.133 | 55.52 |
| xz | −0.128 | −0.163 | −19.58 |
| xy | 0.373 | 0.475 | 60.60 |

The first three add up to a volume coefficient of 76.6×10⁻⁶/K, and the shears are engineering strains. The tensor's principal values are −19.9, 26.5, 70.0×10⁻⁶/K. Zero-point motion alone swells the static cell by 0.49% in volume. The heat capacity at constant pressure adds T·V·α·C·α, which is 0.1188 k per atom at 300 K.

| T (K) | γ = αBV/Cv | α along a (10⁻⁶/K) | along b | along c | α volume | Volume over the static one (%) | Cp (J/(K mol of atoms)) |
| --- | --- | --- | --- | --- | --- | --- | --- |
| 30 | 1.187 | 5.76 | 23.08 | 6.35 | 27.69 | 0.515 | 8.145 |
| 40 | 1.207 | 8.81 | 28.54 | 10.44 | 39.32 | 0.549 | 11.392 |
| 50 | 1.207 | 11.23 | 32.32 | 13.65 | 48.14 | 0.593 | 13.961 |
| 75 | 1.184 | 15.03 | 37.54 | 18.46 | 61.24 | 0.732 | 18.166 |
| 100 | 1.160 | 16.98 | 39.96 | 20.73 | 67.57 | 0.894 | 20.547 |
| 125 | 1.141 | 18.07 | 41.25 | 21.91 | 70.97 | 1.067 | 22.005 |
| 150 | 1.128 | 18.72 | 42.01 | 22.57 | 72.96 | 1.247 | 22.961 |
| 200 | 1.113 | 19.43 | 42.82 | 23.25 | 75.06 | 1.618 | 24.113 |
| 250 | 1.104 | 19.77 | 43.22 | 23.56 | 76.07 | 1.996 | 24.786 |
| 300 | 1.099 | 19.96 | 43.44 | 23.73 | 76.64 | 2.378 | 25.245 |
| 350 | 1.096 | 20.08 | 43.57 | 23.83 | 76.98 | 2.762 | 25.595 |
| 400 | 1.094 | 20.16 | 43.66 | 23.90 | 77.20 | 3.148 | 25.884 |
| 450 | 1.093 | 20.21 | 43.72 | 23.94 | 77.36 | 3.534 | 26.137 |

Under 30 K the mesh is too coarse for the few modes that count. By 500 K the strain from warming has passed 1.7% in the mean or 3% in one direction, and a theory of first order gives no value.

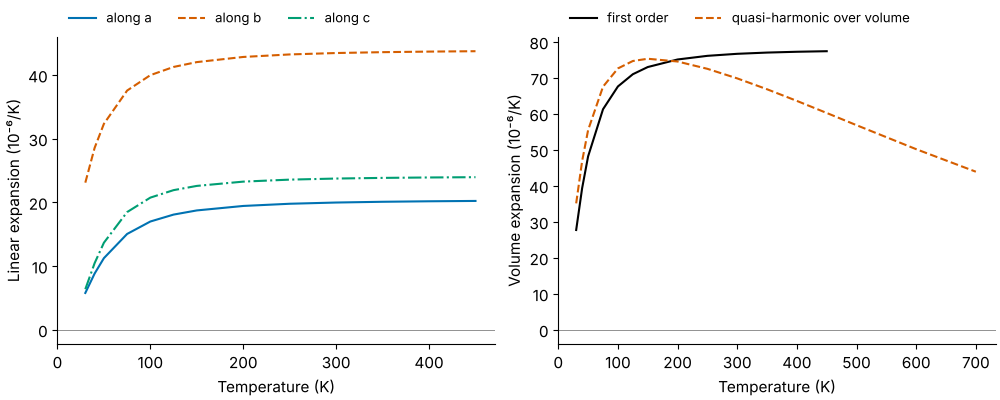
The coefficients of thermal expansion of S40, along the conventional cell's axes to first order (left) and of its volume (right). The first-order curves end before the strain from warming passes 1.7% in the mean or 3% in one direction. The quasi-harmonic curve ends where its least free energy leaves the volumes in the fit, or at 1,000 K.

#### The quasi-harmonic approximation over volume

At each of these volumes the cell's shape and the atoms were relaxed in the static potential, and the phonons were calculated again. Energies are in meV per atom, the static one being measured from the static minimum.

| Change (%) | Volume (Å³/atom) | Static energy | Static pressure (GPa) | Lowest mode (THz) | Mean (THz) | Phonons' free energy at 0 K | 300 K | 600 K | 900 K | In the fit |
| --- | --- | --- | --- | --- | --- | --- | --- | --- | --- | --- |
| −3.5 | 30.543 | 1.55 | 0.671 | 0.14 | 3.227 | 20.02 | −62.98 | −235.17 | −447.57 | no |
| −2.0 | 31.017 | 0.77 | 0.404 | 0.12 | 3.187 | 19.77 | −64.83 | −238.87 | −453.12 | yes |
| −1.0 | 31.334 | 0.19 | 0.193 | 0.12 | 3.157 | 19.59 | −65.77 | −240.74 | −455.92 | yes |
| 0.0 | 31.650 | 0.00 | 0.000 | 0.11 | 3.125 | 19.38 | −66.95 | −243.07 | −459.40 | yes |
| 1.0 | 31.967 | 0.17 | −0.172 | 0.11 | 3.102 | 19.24 | −67.63 | −244.42 | −461.42 | yes |
| 2.0 | 32.283 | 0.66 | −0.315 | 0.10 | 3.077 | 19.09 | −68.57 | −246.28 | −464.21 | yes |
| 3.5 | 32.758 | 1.76 | −0.431 | 0.08 | 3.055 | 18.95 | −69.35 | −247.82 | −466.52 | yes |
| 5.0 | 33.233 | 3.28 | −0.600 | 0.09 | 3.025 | 18.76 | −70.27 | −249.65 | −469.25 | yes |
| 7.0 | 33.866 | 6.17 | −0.866 | 0.09 | 2.977 | 18.47 | −71.73 | −252.52 | −473.55 | no |
| 9.5 | 34.657 | 11.25 | −1.189 | 0.09 | 2.914 | 18.08 | −73.80 | −256.63 | −479.69 | no |

Modes that are imaginary or under 0.1 THz are left out of the sums, and take their entropy with them. So the fit uses the longest run of volumes round the static one in which a real lowest mode keeps a third of its frequency, the share that is left out changes by under 0.05%, the cell relaxed, and the results lie on smooth curves.

The static energy is fitted by a third-order Birch–Murnaghan curve, which gives the calculated pressures within 0.05 GPa, and the phonons' free energy by a parabola, which misses it at 300 K by at most 0.116 meV per atom. Their sum F is least at the equilibrium volume. There B = V·∂²F/∂V², α = (∂s/∂V)/B with s the entropy, and Cp = Cv + T·V·B·α².

| T (K) | Volume (Å³/atom) | B (GPa) | α volume (10⁻⁶/K) | The same to first order | Cp (J/(K mol of atoms)) |
| --- | --- | --- | --- | --- | --- |
| 0 | 31.7928 | 17.3 | 0.0 | 0.0 | 0.000 |
| 50 | 31.8360 | 17.2 | 55.4 | 48.1 | 13.990 |
| 75 | 31.8853 | 17.1 | 67.5 | 61.2 | 18.159 |
| 100 | 31.9418 | 16.9 | 72.6 | 67.6 | 20.495 |
| 125 | 32.0005 | 16.8 | 74.6 | 71.0 | 21.906 |
| 150 | 32.0609 | 16.7 | 75.3 | 73.0 | 22.811 |
| 200 | 32.1810 | 16.4 | 74.5 | 75.1 | 23.855 |
| 250 | 32.2996 | 16.3 | 72.5 | 76.1 | 24.407 |
| 300 | 32.4148 | 16.2 | 69.8 | 76.6 | 24.733 |
| 350 | 32.5256 | 16.2 | 66.8 | 77.0 | 24.939 |
| 400 | 32.6319 | 16.2 | 63.6 | 77.2 | 25.073 |
| 450 | 32.7333 | 16.3 | 60.2 | 77.4 | 25.162 |
| 500 | 32.8291 | 16.4 | 56.8 | none | 25.220 |
| 600 | 33.0047 | 16.9 | 50.1 | none | 25.277 |
| 700 | 33.1603 | 17.6 | 43.9 | none | 25.289 |

By 800 K the least free energy has left the volumes in the fit, and no value is given.

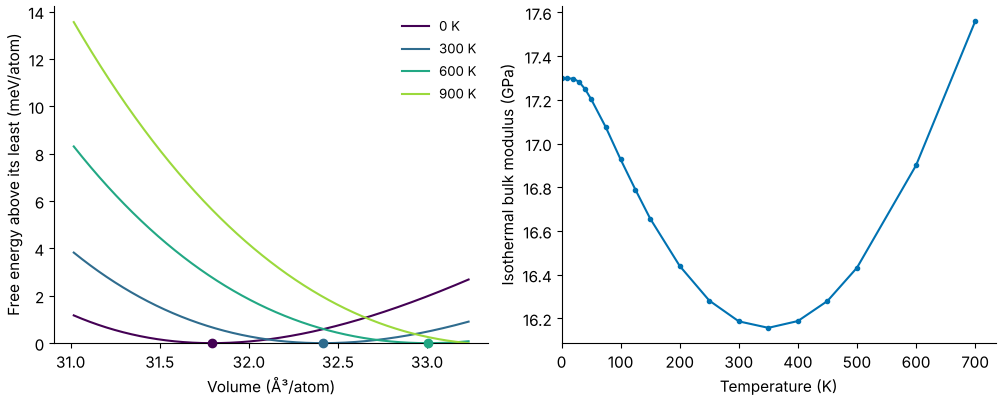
The fitted quasi-harmonic free energy of S40 against volume, each curve measured from its own lowest value, with a dot on each minimum that lies inside the range (left). The bulk modulus is the curvature at the minimum (right).

#### Error bars

The first-order calculation was repeated with a supercell of 108 atoms, a mesh of 6×6×6 and strains of ±1.0%. Its lowest mode is 0.14 THz. At 300 K the two runs give the following.

| Run | α along a (10⁻⁶/K) | along b | along c | α volume | γ = αBV/Cv | Static B (GPa) | Cp (J/(K mol of atoms)) | Entropy (J/(K mol of atoms)) |
| --- | --- | --- | --- | --- | --- | --- | --- | --- |
| Main | 19.96 | 43.44 | 23.73 | 76.64 | 1.10 | 18.26 | 25.24 | 47.18 |
| Repeated | 28.75 | 41.85 | 19.73 | 86.80 | 1.24 | 18.24 | 25.18 | 47.25 |

The fit over volume was repeated without an outer volume.

| Fit | B (GPa) | α volume (10⁻⁶/K) |
| --- | --- | --- |
| All volumes | 16.19 | 69.81 |
| Without the largest | 16.98 | 63.66 |

The potential was tested against r²SCAN+rVV10 (with parallel spins, and U = 2.40 eV on Fe, from the calculation of U) in a cell of 27 atoms of S40, at rest and with every atom moved at random by about 0.06 Å along each axis, one way and then the opposite way. The part of the forces that changes sign is harmonic, and the part that keeps its sign is anharmonic.

| Part | DFT's rms force (eV/Å) | The potential's over DFT's, by least squares | Rms miss |
| --- | --- | --- | --- |
| Harmonic | 0.2819 | 1.01 | 4% |
| Anharmonic | 0.0560 | 1.02 | 4% |

Scaling each set of constants to match DFT gives a further row. The expansion goes as the cubic constants over the square of the harmonic ones, γ as their plain ratio, B as the harmonic ones, and the entropy as −1.5R times their logarithm.

| Value | Source | Arithmetic | Change |
| --- | --- | --- | --- |
| Volume expansion, first order (10⁻⁶/K) | supercell, mesh and strain | 86.80 − 76.64 | 10.16 |
| Volume expansion, first order (10⁻⁶/K) | the two theories | 69.81 − 76.64 | −6.83 |
| Volume expansion, first order (10⁻⁶/K) | the potential against DFT | 76.64 × (1.01²/1.02 − 1) | 0.01 |
| Volume expansion, quasi-harmonic over volume (10⁻⁶/K) | the two theories | 76.64 − 69.81 | 6.83 |
| Volume expansion, quasi-harmonic over volume (10⁻⁶/K) | the fit's range | 63.66 − 69.81 | −6.15 |
| Volume expansion, quasi-harmonic over volume (10⁻⁶/K) | the potential against DFT | 69.81 × (1.01²/1.02 − 1) | 0.01 |
| Grüneisen parameter, αBV/Cv | supercell, mesh and strain | 1.24 − 1.10 | 0.14 |
| Grüneisen parameter, αBV/Cv | the two theories | −6.83 × 0.0143, which is BV/Cv in 10⁶ K | −0.10 |
| Grüneisen parameter, αBV/Cv | the potential against DFT | 1.10 × (1.01/1.02 − 1) | −0.01 |
| Cp (J/(K mol of atoms)) | supercell, mesh and strain | 25.18 − 25.24 | −0.06 |
| Cp (J/(K mol of atoms)) | the expansion's bar | 2 × 12.24/116.34 × 0.99, which is Cp − Cv; 116.34 is the sum of the principal expansions without their signs | 0.21 |
| Vibrational entropy (J/(K mol of atoms)) | supercell, mesh and strain | 47.25 − 47.18 | 0.07 |
| Vibrational entropy (J/(K mol of atoms)) | the potential against DFT | 1.5R × ln 1.01 | 0.12 |
| Static bulk modulus (GPa) | supercell, mesh and strain | 18.24 − 18.26 | −0.02 |
| Static bulk modulus (GPa) | the potential against DFT | 18.26 × (1/1.01 − 1) | −0.18 |
| Bulk modulus, quasi-harmonic over volume (GPa) | the fit's range | 16.98 − 16.19 | 0.79 |
| Bulk modulus, quasi-harmonic over volume (GPa) | the potential against DFT | 16.19 × (1/1.01 − 1) | −0.16 |

A value's bar is the root of the sum of the squares of its changes, and at least one in the last place that is printed.

### The polymorph's values

| At 300 K | Value | Error bar | The bar covers |
| --- | --- | --- | --- |
| Volume expansion, first order (10⁻⁶/K) | 76.6 | ±12.2 | supercell, mesh and strain; the two theories; the potential against DFT |
| Volume expansion, quasi-harmonic over volume (10⁻⁶/K) | 69.8 | ±9.2 | the two theories; the fit's range; the potential against DFT |
| Grüneisen parameter, αBV/Cv | 1.10 | ±0.17 | supercell, mesh and strain; the two theories; the potential against DFT |
| Cp (J/(K mol of atoms)) | 25.24 | ±0.22 | supercell, mesh and strain; the expansion's bar |
| Vibrational entropy (J/(K mol of atoms)) | 47.18 | ±0.14 | supercell, mesh and strain; the potential against DFT |
| Static bulk modulus (GPa) | 18.3 | ±0.2 | supercell, mesh and strain; the potential against DFT |
| Bulk modulus, quasi-harmonic over volume (GPa) | 16.2 | ±0.8 | the fit's range; the potential against DFT |
| Cp (J/(g K)) | 0.287 | ±0.002 | supercell, mesh and strain; the expansion's bar |
| Debye temperature of the hot limit, from the mean square frequency (K) | 228 | not calculated | nothing |

The linear expansion of S40 at 300 K, to first order and in 10⁻⁶/K, is:

| Run | Along a | Along b | Along c | Least principal value | Middle | Greatest |
| --- | --- | --- | --- | --- | --- | --- |
| Main | 20.0 | 43.4 | 23.7 | −19.9 | 26.5 | 70.0 |
| Repeated with other settings | 28.7 | 41.9 | 19.7 | 10.0 | 31.7 | 45.1 |

As a test, six supercells were drawn from the harmonic phonons' own distribution of displacements, with zero-point motion. This is the rms force that the harmonic constants miss in them, as a share of the whole, at the first of 100, 300 and 600 K where it passes 40%. A large share need not shift an element's mean frequency much.

| T (K) | All atoms of S40 | Mg | Fe | Zn | Br | Ag | Ba |
| --- | --- | --- | --- | --- | --- | --- | --- |
| 300 | 38% | 47% | 33% | 29% | 36% | 56% | 41% |
| 600 | 55% | 61% | 50% | 39% | 53% | 83% | 51% |

No bar covers anharmonicity beyond the quasi-harmonic level or the functional's error. The test against DFT enters only as overall ratios of the forces in a fixed cell, and strains nothing, so the potential's error can be far over these bars, most of all in the bulk modulus. The potential has no spins, so magnetic order, its heat capacity and its coupling to the lattice are left out. In S40 55% of the rms force at 600 K isn't harmonic, so its values at that temperature and above are rough. For Ag in S40 56% of the rms force isn't harmonic at 300 K, so that element's motion is rough from there. No separate long-range electric term is added to the phonons, so the splitting of longitudinal from transverse optical modes is missing at Γ and rough near it. Values above room temperature assume that the phase survives.

## Thermal conductivity of the lattice of polymorph S40

The phonons here are calculated in the learned interatomic potential that was used for the structure search.

Phonons carry heat in two ways. Each mode travels as a particle until it is scattered, which gives κ = Σ c·v·v·τ/V from its heat capacity c, group velocity v and lifetime τ. Where branches lie closer together than their widths, heat also passes between them like a wave. That second part, the coherence, comes from the terms of the Green–Kubo formula that join two different branches at one wave vector, each weighted by a Lorentzian of their difference in frequency with the sum of their widths. It is negligible in simple crystals, but its share grows with temperature, and it can dominate in large or soft cells. Both need the modes' widths, and so the cubic part of the energy.

### Polymorph S40

The structure (27 atoms in the primitive cell) is at rest in the potential, and its harmonic constants come from a supercell of 216 atoms.

#### How anharmonic it is

Six supercells were drawn at each temperature from the harmonic phonons' own distribution of displacements, with zero-point motion and without modes under 0.3 THz. The measure is the rms of the force that the harmonic constants miss, over the rms of the whole force. Perturbation theory is taken here to be rough where that passes 0.4.

| T (K) | All atoms | Mg | Fe | Zn | Br | Ag | Ba |
| --- | --- | --- | --- | --- | --- | --- | --- |
| 100 | 0.211 | 0.223 | 0.203 | 0.199 | 0.201 | 0.368 | 0.226 |
| 300 | 0.376 | 0.468 | 0.329 | 0.286 | 0.356 | 0.563 | 0.414 |
| 600 | 0.554 | 0.613 | 0.504 | 0.390 | 0.531 | 0.833 | 0.511 |

#### Third-order force constants

Each atom of the primitive cell was moved by ±0.03 Å along each axis, together with each atom within 6.87 Å of it, in a supercell of 108 atoms. That took 42,300 supercells. From the force F on a third atom, Φ = −[F(+,+) − F(+,−) − F(−,+) + F(−,−)]/(4h²), where h is the step. The constants were kept for the 26,145 ordered sets of three atoms, the first in the primitive cell, that all lie within that range of one another. They should not depend on the order of the three, and averaging over the orders changed them by 2.06%. They should also sum to zero over any one atom, since moving the whole crystal costs nothing. The cut-off breaks that rule slightly, and restoring it changed them by 0.97%.

#### Widths

A mode decays into two others, or merges with one, at a rate given by the golden rule, and its width is that rate over 2π. The sum runs over a mesh of 216 wave vectors, of which 112 are distinct, with tetrahedra for the conservation of energy. Natural isotopes add a width that doesn't depend on temperature. Widths here are full widths in THz, and a lifetime is τ = 1/(2π × width). These are the optical modes at Γ. The rule fails for a mode that is wider than its frequency, and overstates the isotopes' width in a flat branch. No separate long-range electric term is added to the phonons, so the splitting of longitudinal from transverse optical modes is missing at Γ and rough near it.

| Mode | THz | Width at 100 K | 300 K | 600 K | From isotopes | Lifetime at 300 K (ps) |
| --- | --- | --- | --- | --- | --- | --- |
| 4 | 0.76 | 0.1391 | 0.4299 | overdamped | 0.0001 | 0.370 |
| 5 | 0.81 | 0.0292 | 0.0919 | 0.1848 | 0.0000 | 1.73 |
| 6 | 0.88 | 0.0706 | 0.2209 | 0.4435 | 0.0000 | 0.720 |
| 7 | 0.96 | 0.0855 | 0.2656 | 0.5330 | 0.0001 | 0.599 |
| 8 | 1.03 | 0.0384 | 0.1208 | 0.2428 | 0.0002 | 1.32 |
| 9 | 1.13 | 0.0368 | 0.1160 | 0.2330 | 0.0001 | 1.37 |
| 10 | 1.21 | 0.0679 | 0.2107 | 0.4228 | 0.0001 | 0.755 |
| 11 | 1.25 | 0.0549 | 0.1730 | 0.3477 | 0.0001 | 0.919 |
| 12 | 1.30 | 0.0581 | 0.1815 | 0.3645 | 0.0001 | 0.876 |
| 13 | 1.35 | 0.0360 | 0.1143 | 0.2300 | 0.0001 | 1.39 |
| 14 | 1.39 | 0.0500 | 0.1576 | 0.3170 | 0.0001 | 1.01 |
| 15 | 1.43 | 0.0423 | 0.1356 | 0.2732 | 0.0002 | 1.17 |
| 16 | 1.48 | 0.0728 | 0.2226 | 0.4461 | 0.0002 | 0.714 |
| 17 | 1.59 | 0.0639 | 0.1981 | 0.3975 | 0.0002 | 0.803 |
| 18 | 1.62 | 0.0528 | 0.1636 | 0.3283 | 0.0003 | 0.971 |
| 19 | 1.63 | 0.0851 | 0.2585 | 0.5177 | 0.0003 | 0.615 |
| 20 | 1.74 | 0.0857 | 0.2629 | 0.5271 | 0.0005 | 0.604 |
| 21 | 1.79 | 0.0668 | 0.2049 | 0.4108 | 0.0004 | 0.775 |
| 22 | 1.85 | 0.0537 | 0.1662 | 0.3335 | 0.0004 | 0.955 |
| 23 | 1.88 | 0.0573 | 0.1745 | 0.3496 | 0.0005 | 0.910 |
| 24 | 1.93 | 0.0836 | 0.2548 | 0.5105 | 0.0002 | 0.624 |
| 25 | 1.94 | 0.0631 | 0.1927 | 0.3862 | 0.0004 | 0.824 |
| 26 | 2.04 | 0.0399 | 0.1244 | 0.2499 | 0.0004 | 1.28 |
| 27 | 2.07 | 0.0915 | 0.2786 | 0.5583 | 0.0003 | 0.571 |
| 28 | 2.14 | 0.0458 | 0.1423 | 0.2857 | 0.0004 | 1.12 |
| 29 | 2.16 | 0.0623 | 0.1906 | 0.3819 | 0.0008 | 0.832 |
| 30 | 2.23 | 0.0688 | 0.2099 | 0.4206 | 0.0003 | 0.757 |
| 31 | 2.29 | 0.0766 | 0.2320 | 0.4646 | 0.0008 | 0.683 |
| 32 | 2.31 | 0.0480 | 0.1477 | 0.2962 | 0.0006 | 1.07 |
| 33 | 2.34 | 0.0514 | 0.1572 | 0.3150 | 0.0005 | 1.01 |
| 34 | 2.37 | 0.0763 | 0.2310 | 0.4624 | 0.0003 | 0.688 |
| 35 | 2.46 | 0.0668 | 0.2031 | 0.4068 | 0.0008 | 0.781 |
| 36 | 2.50 | 0.0655 | 0.1996 | 0.4000 | 0.0002 | 0.796 |
| 37 | 2.52 | 0.0539 | 0.1638 | 0.3280 | 0.0009 | 0.967 |
| 38 | 2.59 | 0.1022 | 0.3076 | 0.6154 | 0.0006 | 0.516 |
| 39 | 2.61 | 0.0575 | 0.1740 | 0.3484 | 0.0005 | 0.912 |
| 40 | 2.67 | 0.0638 | 0.1926 | 0.3856 | 0.0011 | 0.821 |
| 41 | 2.78 | 0.0569 | 0.1714 | 0.3430 | 0.0005 | 0.926 |
| 42 | 2.80 | 0.0661 | 0.1988 | 0.3978 | 0.0013 | 0.795 |
| 43 | 2.84 | 0.0726 | 0.2180 | 0.4361 | 0.0006 | 0.728 |
| 44 | 2.90 | 0.0617 | 0.1855 | 0.3712 | 0.0012 | 0.852 |
| 45 | 2.94 | 0.0471 | 0.1418 | 0.2839 | 0.0012 | 1.11 |
| 46 | 2.96 | 0.0640 | 0.1934 | 0.3872 | 0.0019 | 0.815 |
| 47 | 2.99 | 0.0548 | 0.1645 | 0.3290 | 0.0007 | 0.964 |
| 48 | 3.08 | 0.1233 | 0.3715 | 0.7434 | 0.0017 | 0.427 |
| 49 | 3.10 | 0.0539 | 0.1603 | 0.3205 | 0.0014 | 0.984 |
| 50 | 3.14 | 0.0704 | 0.2112 | 0.4225 | 0.0013 | 0.749 |
| 51 | 3.27 | 0.0571 | 0.1695 | 0.3387 | 0.0011 | 0.933 |
| 52 | 3.28 | 0.0588 | 0.1744 | 0.3485 | 0.0011 | 0.907 |
| 53 | 3.33 | 0.0606 | 0.1794 | 0.3583 | 0.0013 | 0.881 |
| 54 | 3.37 | 0.0691 | 0.2041 | 0.4078 | 0.0019 | 0.772 |
| 55 | 3.44 | 0.0772 | 0.2263 | 0.4517 | 0.0016 | 0.698 |
| 56 | 3.45 | 0.0669 | 0.1971 | 0.3937 | 0.0006 | 0.805 |
| 57 | 3.49 | 0.0684 | 0.2015 | 0.4024 | 0.0015 | 0.784 |
| 58 | 3.51 | 0.0647 | 0.1928 | 0.3857 | 0.0017 | 0.819 |
| 59 | 3.63 | 0.0528 | 0.1560 | 0.3115 | 0.0013 | 1.01 |
| 60 | 3.69 | 0.0993 | 0.2916 | 0.5821 | 0.0023 | 0.541 |
| 61 | 3.76 | 0.0712 | 0.2097 | 0.4190 | 0.0021 | 0.751 |
| 62 | 3.84 | 0.0626 | 0.1825 | 0.3641 | 0.0020 | 0.863 |
| 63 | 3.89 | 0.0631 | 0.1871 | 0.3741 | 0.0030 | 0.837 |
| 64 | 3.93 | 0.0894 | 0.2581 | 0.5144 | 0.0022 | 0.611 |
| 65 | 3.99 | 0.0685 | 0.1972 | 0.3928 | 0.0018 | 0.800 |
| 66 | 4.07 | 0.0821 | 0.2362 | 0.4706 | 0.0020 | 0.668 |
| 67 | 4.22 | 0.0763 | 0.2178 | 0.4335 | 0.0019 | 0.725 |
| 68 | 4.31 | 0.1092 | 0.3106 | 0.6181 | 0.0042 | 0.506 |
| 69 | 4.43 | 0.0556 | 0.1591 | 0.3169 | 0.0034 | 0.979 |
| 70 | 4.63 | 0.0730 | 0.2177 | 0.4360 | 0.0001 | 0.731 |
| 71 | 5.49 | 0.0551 | 0.1623 | 0.3244 | 0.0051 | 0.951 |
| 72 | 5.68 | 0.0496 | 0.1476 | 0.2953 | 0.0129 | 0.992 |
| 73 | 5.76 | 0.0420 | 0.1328 | 0.2678 | 0.0000 | 1.20 |
| 74 | 6.95 | 0.0457 | 0.1235 | 0.2444 | 0.1777 | 0.528 |
| 75 | 7.05 | 0.0652 | 0.1875 | 0.3737 | 0.1063 | 0.542 |
| 76 | 7.20 | 0.0507 | 0.1394 | 0.2765 | 0.1666 | 0.520 |
| 77 | 7.24 | 0.0548 | 0.1474 | 0.2914 | 0.0286 | 0.904 |
| 78 | 7.76 | 0.0662 | 0.1937 | 0.3870 | 0.0553 | 0.639 |
| 79 | 7.85 | 0.0424 | 0.1191 | 0.2368 | 0.0166 | 1.17 |
| 80 | 8.49 | 0.0576 | 0.1507 | 0.2968 | 0.0000 | 1.06 |
| 81 | 9.16 | 0.0644 | 0.1653 | 0.3245 | 0.0281 | 0.823 |

Over the whole mesh at 300 K, with the branches numbered by frequency and the means weighted by heat capacity:

| Branch | Mean THz | Heat capacity (kJ/(m³ K)) | Mean speed (km/s) | Mean width (THz) | Particle conductivity (mW/(m K)) |
| --- | --- | --- | --- | --- | --- |
| 1 | 0.51 | 16.1 | 0.811 | 0.1109 | 12.8 |
| 2 | 0.63 | 16.1 | 0.865 | 0.1057 | 16.0 |
| 3 | 0.74 | 16.1 | 0.659 | 0.1453 | 7.7 |
| 4 | 0.83 | 16.1 | 0.405 | 0.1634 | 1.5 |
| 5 | 0.91 | 16.1 | 0.371 | 0.1773 | 1.0 |
| 6 | 0.97 | 16.1 | 0.347 | 0.1665 | 0.9 |
| 7 | 1.03 | 16.1 | 0.325 | 0.1868 | 0.7 |
| 8 | 1.10 | 16.1 | 0.335 | 0.1448 | 1.0 |
| 9 | 1.16 | 16.1 | 0.313 | 0.1421 | 0.8 |
| 10 | 1.21 | 16.1 | 0.262 | 0.1519 | 0.5 |
| 11 | 1.27 | 16.1 | 0.263 | 0.1523 | 0.5 |
| 12 | 1.32 | 16.1 | 0.272 | 0.1766 | 0.5 |
| 13 | 1.37 | 16.1 | 0.243 | 0.1789 | 0.4 |
| 14 | 1.42 | 16.1 | 0.240 | 0.1679 | 0.4 |
| 15 | 1.48 | 16.1 | 0.247 | 0.1750 | 0.4 |
| 16 | 1.53 | 16.1 | 0.245 | 0.1772 | 0.4 |
| 17 | 1.58 | 16.1 | 0.206 | 0.1892 | 0.2 |
| 18 | 1.62 | 16.1 | 0.216 | 0.1990 | 0.3 |
| 19 | 1.67 | 16.1 | 0.221 | 0.2310 | 0.2 |
| 20 | 1.72 | 16.1 | 0.244 | 0.2215 | 0.3 |
| 21 | 1.77 | 16.0 | 0.223 | 0.1990 | 0.3 |
| 22 | 1.81 | 16.0 | 0.231 | 0.2011 | 0.3 |
| 23 | 1.86 | 16.0 | 0.220 | 0.1930 | 0.3 |
| 24 | 1.90 | 16.0 | 0.228 | 0.2060 | 0.3 |
| 25 | 1.95 | 16.0 | 0.235 | 0.2031 | 0.3 |
| 26 | 2.01 | 16.0 | 0.235 | 0.1911 | 0.3 |
| 27 | 2.06 | 16.0 | 0.243 | 0.1926 | 0.3 |
| 28 | 2.10 | 16.0 | 0.224 | 0.1881 | 0.3 |
| 29 | 2.15 | 16.0 | 0.217 | 0.1802 | 0.3 |
| 30 | 2.20 | 16.0 | 0.214 | 0.1834 | 0.3 |
| 31 | 2.25 | 16.0 | 0.195 | 0.1872 | 0.2 |
| 32 | 2.29 | 16.0 | 0.209 | 0.1861 | 0.2 |
| 33 | 2.34 | 16.0 | 0.212 | 0.1872 | 0.3 |
| 34 | 2.39 | 16.0 | 0.207 | 0.2066 | 0.2 |
| 35 | 2.44 | 16.0 | 0.199 | 0.2043 | 0.2 |
| 36 | 2.49 | 15.9 | 0.169 | 0.2019 | 0.2 |
| 37 | 2.53 | 15.9 | 0.196 | 0.2041 | 0.2 |
| 38 | 2.58 | 15.9 | 0.185 | 0.2037 | 0.2 |
| 39 | 2.63 | 15.9 | 0.227 | 0.1839 | 0.3 |
| 40 | 2.68 | 15.9 | 0.208 | 0.1849 | 0.2 |
| 41 | 2.74 | 15.9 | 0.233 | 0.1946 | 0.3 |
| 42 | 2.79 | 15.9 | 0.200 | 0.2096 | 0.2 |
| 43 | 2.84 | 15.9 | 0.207 | 0.2026 | 0.2 |
| 44 | 2.88 | 15.9 | 0.175 | 0.2007 | 0.2 |
| 45 | 2.93 | 15.9 | 0.193 | 0.1838 | 0.2 |
| 46 | 2.97 | 15.9 | 0.207 | 0.1873 | 0.2 |
| 47 | 3.02 | 15.8 | 0.195 | 0.2011 | 0.2 |
| 48 | 3.06 | 15.8 | 0.172 | 0.2356 | 0.1 |
| 49 | 3.11 | 15.8 | 0.214 | 0.2321 | 0.2 |
| 50 | 3.16 | 15.8 | 0.233 | 0.1950 | 0.3 |
| 51 | 3.21 | 15.8 | 0.243 | 0.1959 | 0.3 |
| 52 | 3.26 | 15.8 | 0.223 | 0.1861 | 0.3 |
| 53 | 3.31 | 15.8 | 0.234 | 0.1869 | 0.3 |
| 54 | 3.36 | 15.8 | 0.229 | 0.1811 | 0.3 |
| 55 | 3.42 | 15.8 | 0.217 | 0.1939 | 0.3 |
| 56 | 3.48 | 15.7 | 0.169 | 0.2188 | 0.1 |
| 57 | 3.52 | 15.7 | 0.165 | 0.2015 | 0.1 |
| 58 | 3.58 | 15.7 | 0.200 | 0.2149 | 0.2 |
| 59 | 3.64 | 15.7 | 0.182 | 0.2131 | 0.2 |
| 60 | 3.70 | 15.7 | 0.168 | 0.2287 | 0.1 |
| 61 | 3.75 | 15.7 | 0.165 | 0.2315 | 0.1 |
| 62 | 3.84 | 15.7 | 0.230 | 0.2223 | 0.3 |
| 63 | 3.90 | 15.6 | 0.221 | 0.2239 | 0.2 |
| 64 | 3.98 | 15.6 | 0.233 | 0.1940 | 0.3 |
| 65 | 4.07 | 15.6 | 0.269 | 0.2220 | 0.3 |
| 66 | 4.18 | 15.6 | 0.373 | 0.2448 | 0.7 |
| 67 | 4.28 | 15.5 | 0.207 | 0.3547 | 0.2 |
| 68 | 4.39 | 15.5 | 0.267 | 0.2193 | 0.4 |
| 69 | 4.49 | 15.5 | 0.171 | 0.1893 | 0.2 |
| 70 | 4.71 | 15.4 | 0.238 | 0.2248 | 0.3 |
| 71 | 5.51 | 15.1 | 0.101 | 0.2052 | 0.0 |
| 72 | 5.70 | 15.1 | 0.063 | 0.2237 | 0.0 |
| 73 | 5.74 | 15.1 | 0.070 | 0.2335 | 0.0 |
| 74 | 6.95 | 14.6 | 0.168 | 0.2648 | 0.1 |
| 75 | 7.09 | 14.5 | 0.174 | 0.3483 | 0.1 |
| 76 | 7.20 | 14.5 | 0.124 | 0.3190 | 0.0 |
| 77 | 7.34 | 14.4 | 0.329 | 0.2497 | 0.4 |
| 78 | 7.79 | 14.2 | 0.195 | 0.2350 | 0.1 |
| 79 | 7.90 | 14.2 | 0.206 | 0.1642 | 0.2 |
| 80 | 8.54 | 13.9 | 0.103 | 1.1437 | 0.0 |
| 81 | 9.23 | 13.5 | 0.297 | 0.2039 | 0.4 |

The heat capacity comes to 1.27 MJ/(m³ K), and the last column to 0.0603 W/(m K). The mean mode moves at 0.24 km/s and has a width of 0.21 THz, against a mean spacing between branches of 9.35/81 = 0.12 THz. Weighted by the particle conductivity, the median speed is 1.08 km/s, the median lifetime 1.8 ps and the median mean free path 2.0 nm.

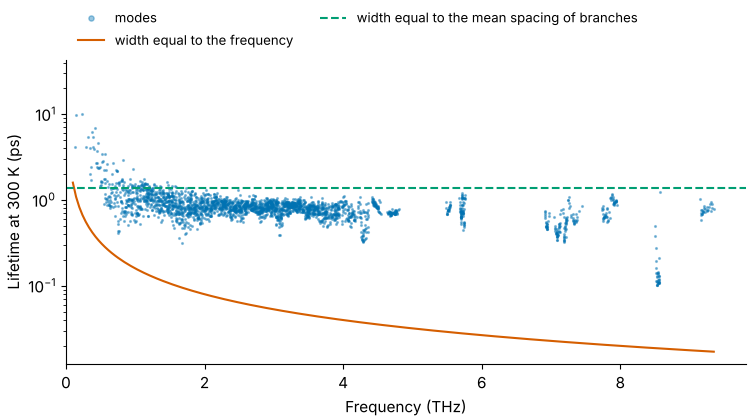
The lifetimes at 300 K of 2,500 modes of S40, picked at random from the mesh's distinct wave vectors. Modes below the dashed line overlap their neighbours, as do some above it where branches crowd. Below the solid line a mode would hardly oscillate, and none of those drawn lies there.

#### The conductivity

Conductivities are in W/(m K). x, y and z are the Cartesian axes in which the conventional cell's unit vectors are a = (1.000, 0.000, 0.000), b = (0.010, 1.000, 0.000), c = (0.047, 0.172, 0.984).

| T (K) | xx | yy | zz | yz | xz | xy | Mean as particles | Mean between branches | Mean in total | Width ÷ frequency, capped at 100%, mean by heat capacity |
| --- | --- | --- | --- | --- | --- | --- | --- | --- | --- | --- |
| 50 | 0.427 | 0.409 | 0.489 | 0.010 | −0.069 | 0.013 | 0.354 | 0.087 | 0.441 | 1.6% |
| 100 | 0.318 | 0.314 | 0.350 | 0.007 | −0.028 | 0.014 | 0.176 | 0.151 | 0.327 | 3.0% |
| 150 | 0.288 | 0.286 | 0.311 | 0.006 | −0.016 | 0.016 | 0.119 | 0.176 | 0.295 | 4.4% |
| 200 | 0.273 | 0.271 | 0.292 | 0.005 | −0.011 | 0.017 | 0.090 | 0.189 | 0.278 | 5.7% |
| 300 | 0.257 | 0.254 | 0.271 | 0.004 | −0.006 | 0.018 | 0.060 | 0.200 | 0.261 | 8.5% |
| 400 | 0.248 | 0.245 | 0.259 | 0.003 | −0.004 | 0.018 | 0.045 | 0.205 | 0.251 | 11.3% |
| 500 | 0.242 | 0.238 | 0.251 | 0.002 | −0.003 | 0.018 | 0.036 | 0.207 | 0.244 | 14.0% |
| 600 | 0.237 | 0.233 | 0.245 | 0.002 | −0.002 | 0.018 | 0.030 | 0.208 | 0.238 | 16.8% |
| 750 | 0.232 | 0.226 | 0.238 | 0.001 | −0.002 | 0.018 | 0.024 | 0.207 | 0.232 | 21.0% |
| 900 | 0.227 | 0.221 | 0.232 | 0.000 | −0.001 | 0.018 | 0.020 | 0.206 | 0.227 | 25.2% |

At 300 K the principal values are 0.236, 0.271 and 0.275, and the terms between branches give 77% of the mean. From 300 to 600 K the mean goes as T to the power −0.13, where particles with a classical heat capacity would give −1. The value at 50 K hangs on few modes, and is the least sure.

With the heat capacity C, the mean conductivity gives the diffusivity κ/C, which sets how fast a change of temperature spreads, and the effusivity √(κC), which sets how much heat a surface takes up.

| T (K) | κ (W/(m K)) | C (MJ/(m³ K)) | Diffusivity (mm²/s) | Effusivity (W √s/(m² K)) |
| --- | --- | --- | --- | --- |
| 100 | 0.327 | 1.06 | 0.308 | 590 |
| 300 | 0.261 | 1.27 | 0.205 | 580 |
| 600 | 0.238 | 1.30 | 0.183 | 560 |

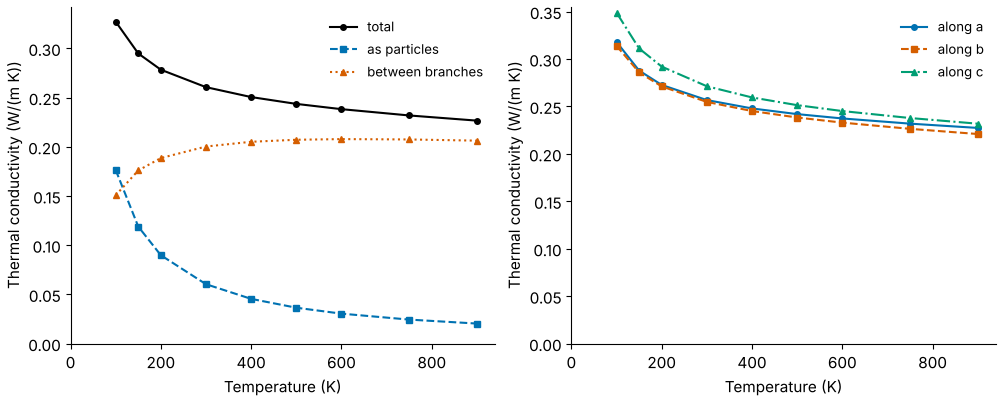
The lattice's thermal conductivity of S40, from the first run (on a mesh, with Lorentzian lines), as the mean over directions with its two parts (left), and in total along the conventional cell's axes (right).

#### Which phonons carry it

| Frequency (THz) | Particle conductivity at 300 K (mW/(m K)) |
| --- | --- |
| 0.00 to 0.47 | 18.3 |
| 0.47 to 0.94 | 20.6 |
| 0.94 to 1.40 | 5.4 |
| 1.40 to 1.87 | 2.9 |
| 1.87 to 2.34 | 2.7 |
| 2.34 to 2.81 | 2.1 |
| 2.81 to 3.28 | 2.3 |
| 3.28 to 3.75 | 1.8 |
| 3.75 to 4.21 | 1.7 |
| 4.21 to 4.68 | 1.0 |
| 4.68 to 5.15 | 0.2 |
| 5.15 to 5.62 | 0.0 |
| 5.62 to 6.09 | 0.0 |
| 6.09 to 6.55 | 0.0 |
| 6.55 to 7.02 | 0.1 |
| 7.02 to 7.49 | 0.5 |
| 7.49 to 7.96 | 0.4 |
| 7.96 to 8.43 | 0.0 |
| 8.43 to 8.89 | 0.0 |
| 8.89 to 9.36 | 0.4 |

| Mean free path up to (nm) | Share of the particle conductivity |
| --- | --- |
| 0.12 | 1.9% |
| 0.24 | 13.3% |
| 0.48 | 31.7% |
| 0.96 | 40.6% |
| 1.9 | 49.4% |
| 3.9 | 63.5% |
| 7.7 | 81.1% |
| 15 | 98.1% |

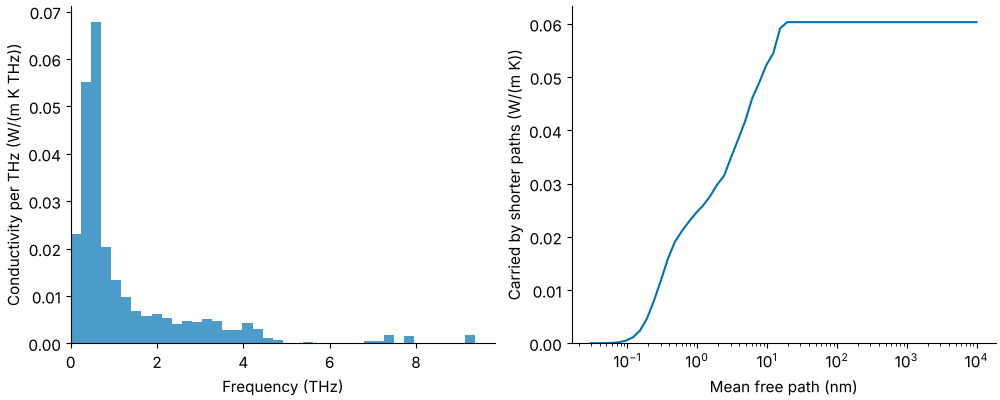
Which phonons of S40 carry the particle part of the conductivity at 300 K, by frequency (left) and accumulated over mean free path (right). Half of it comes from under 0.6 THz, and half from paths shorter than 2.0 nm.

Walls a distance L apart add a rate of about v/L to each mode. This is the mean conductivity with them, taking the terms between branches as unchanged, beside that of an isotopically pure crystal.

| T (K) | Large crystal | L = 10 nm | L = 30 nm | L = 100 nm | L = 1,000 nm | No isotopes |
| --- | --- | --- | --- | --- | --- | --- |
| 100 | 0.327 | 0.254 | 0.285 | 0.309 | 0.325 | 0.329 |
| 300 | 0.261 | 0.247 | 0.254 | 0.258 | 0.260 | 0.261 |
| 600 | 0.238 | 0.234 | 0.237 | 0.238 | 0.238 | 0.239 |

#### Convergence

At 300 K, as means over directions in W/(m K):

| Run | Wave vectors | Range of the constants (Å) | As particles | Between branches | Total |
| --- | --- | --- | --- | --- | --- |
| Main | 216 | 6.87 | 0.060 | 0.200 | 0.261 |
| Coarser mesh | 64 | 6.87 | 0.048 | 0.202 | 0.250 |
| Coarser mesh and shorter range | 64 | 5.63 | 0.046 | 0.202 | 0.248 |

The bar below also uses the test against r²SCAN+rVV10 that was made for the thermal expansion, in which the potential's harmonic forces were 1.01 times DFT's, and its anharmonic ones 1.02 times.

The runs' differences give an error bar on the mean at 300 K. Where the finer mesh gives more, what a mesh misses is taken to go as its spacing. The particle part goes as the harmonic constants to the power 3.5, over the square of the cubic ones, and the coherence roughly as the root of the harmonic ones. Scaling each set to match DFT's forces gives the last two rows.

| Source | Arithmetic | Change (W/(m K)) |
| --- | --- | --- |
| Mesh, carried on to an endless one | (0.261 − 0.250)/(∛(216/64) − 1) | 0.022 |
| Range of the constants | 0.248 − 0.250 | −0.002 |
| The potential against DFT, in the particle part | 0.060 × (1.02²/1.01^3.5 − 1) | 0.000 |
| The potential against DFT, in the coherence | 0.200 × (1/√1.01 − 1) | −0.001 |

The root of the sum of their squares is 0.022 W/(m K).

A finite mesh misses the longest sound waves, and relaxation times treat collisions that keep the crystal momentum as if they resisted the flow. Both tend to make the value too low, and leaving out four-phonon scattering and defects makes it too high.

### The polymorph's values

At 300 K the mean is 0.261 ± 0.022 W/(m K). That bar is the mean's alone, and covers the mesh and the range of the third-order constants, and the potential's difference from DFT. It doesn't cover the harmonic supercell's size, four-phonon scattering, the shift of frequencies with temperature or defects, which may matter more.

At 300 K S40 conducts 0.257, 0.255 and 0.271 W/(m K) along its conventional axes a, b and c. Half of its particle part comes from mean free paths under 2.0 nm, and grains of 30 nm would bring the mean down to 0.254 W/(m K).

In S40 the modes' widths at 300 K average 8% of their frequencies, counting none as over 100%, and modes wider than their frequency hold 0.0% of the heat capacity. The theory takes the widths to be small, so the value is far rougher than its bar. The potential has no spins, so magnetic order, its heat capacity and its coupling to the lattice are left out. In S40 55% of the rms force at 600 K isn't harmonic, so its values at that temperature and above are rough. For Ag in S40 56% of the rms force isn't harmonic at 300 K, so that element's motion is rough from there. No separate long-range electric term is added to the phonons, so the splitting of longitudinal from transverse optical modes is missing at Γ and rough near it. The values are for a perfect crystal, and assume that the phase survives at each temperature.



Further known sources of error: the mesh of k-points or wave vectors.

## Inelastic neutron scattering of polymorph S40

The phonons here are calculated in the learned interatomic potential that was used for the structure search.

A neutron that creates a phonon loses that phonon's energy, so the scattering at each momentum transfer Q maps the spectrum. For one mode of angular frequency ω and eigenvector e, the strength is |Σ b·exp(−Q·U·Q/2)·(Q·e)/√m|²·(n + 1)·ħ/(2ω). Σ runs over the primitive cell's N atoms, b is the natural element's coherent scattering length in pymatgen's table, U the atom's mean square displacement, m its mass and n the mode's occupation. The dynamical matrix is taken at Q with the atoms' positions in its phases, so e already holds the phase factor through which the atoms interfere. S(Q, E) is the sum of the strengths in an energy bin, averaged over the directions of Q, and divided by N and by the bin's width. Modes under 0.1 THz are left out.

### Polymorph S40

The phonons are the learned potential's, from a supercell of 216 atoms. In each of 40 shells of Q, 0.25 1/Å thick, 100 vectors were drawn at random. The table gives S(Q, E) in thousandths of fm² per meV and atom, averaged over ranges of Q in 1/Å. Empty rows are skipped. Below the optical modes the scattering comes from few of the vectors, and is the least sure. Warming fills the low modes, but its thermal factor also weakens every one-phonon line, so the warm spectrum can lie under the cold one at high energies.

| Energy (meV) | 20 K, Q 0 to 2 | 20 K, Q 2 to 4 | 20 K, Q 4 to 6 | 20 K, Q 6 to 8 | 20 K, Q 8 to 10 | 300 K, Q 2 to 10 |
| --- | --- | --- | --- | --- | --- | --- |
| 0.0 to 1.0 | 0.4 | 24.6 | 40.2 | 128.3 | 204.0 | 377.4 |
| 1.0 to 2.0 | 4.6 | 60.9 | 140.6 | 240.5 | 354.6 | 633.2 |
| 2.0 to 3.0 | 7.6 | 110.6 | 246.8 | 422.4 | 657.7 | 877.6 |
| 3.0 to 4.0 | 11.3 | 129.6 | 297.0 | 505.1 | 804.3 | 839.7 |
| 4.0 to 5.0 | 10.8 | 110.7 | 278.5 | 470.7 | 716.7 | 666.0 |
| 5.0 to 6.0 | 9.8 | 101.7 | 237.9 | 415.4 | 651.1 | 518.9 |
| 6.0 to 7.0 | 10.1 | 94.4 | 229.9 | 411.8 | 617.8 | 453.1 |
| 7.0 to 8.0 | 9.4 | 79.2 | 202.9 | 361.1 | 522.9 | 352.1 |
| 8.0 to 9.1 | 7.8 | 70.4 | 174.1 | 304.7 | 448.0 | 279.7 |
| 9.1 to 10.1 | 8.0 | 66.4 | 158.6 | 290.6 | 443.0 | 247.5 |
| 10.1 to 11.1 | 7.6 | 61.9 | 150.7 | 271.5 | 387.5 | 211.0 |
| 11.1 to 12.1 | 6.6 | 52.1 | 136.3 | 229.9 | 345.5 | 173.2 |
| 12.1 to 13.1 | 7.5 | 53.1 | 133.9 | 239.1 | 354.3 | 170.0 |
| 13.1 to 14.1 | 6.0 | 40.7 | 102.9 | 188.0 | 274.1 | 126.5 |
| 14.1 to 15.1 | 5.6 | 34.8 | 91.8 | 167.3 | 248.9 | 106.2 |
| 15.1 to 16.1 | 4.4 | 25.0 | 66.5 | 128.0 | 180.0 | 74.5 |
| 16.1 to 17.1 | 3.4 | 20.3 | 54.4 | 96.6 | 144.7 | 58.4 |
| 17.1 to 18.1 | 2.8 | 13.9 | 37.2 | 69.3 | 103.0 | 37.6 |
| 18.1 to 19.1 | 1.8 | 9.6 | 24.8 | 45.9 | 67.4 | 26.8 |
| 19.1 to 20.1 | 1.1 | 5.8 | 16.2 | 30.2 | 46.2 | 16.1 |
| 22.1 to 23.1 | 0.9 | 5.3 | 15.6 | 28.2 | 39.5 | 13.7 |
| 23.1 to 24.1 | 2.0 | 9.9 | 28.6 | 53.8 | 77.5 | 23.5 |
| 28.2 to 29.2 | 1.2 | 5.1 | 14.3 | 26.3 | 36.5 | 10.9 |
| 29.2 to 30.2 | 2.9 | 13.6 | 37.0 | 64.5 | 93.9 | 29.6 |
| 30.2 to 31.2 | 1.3 | 5.3 | 14.1 | 25.6 | 35.9 | 11.1 |
| 31.2 to 32.2 | 0.7 | 3.2 | 8.6 | 15.8 | 25.3 | 5.6 |
| 32.2 to 33.2 | 2.7 | 11.5 | 33.6 | 62.7 | 86.2 | 18.7 |
| 34.2 to 35.2 | 0.1 | 0.4 | 1.0 | 1.5 | 2.2 | 0.7 |
| 35.2 to 36.2 | 1.4 | 5.9 | 16.4 | 32.4 | 44.1 | 13.4 |
| 37.2 to 38.2 | 0.9 | 3.5 | 12.4 | 21.2 | 32.9 | 7.4 |
| 38.2 to 39.2 | 0.7 | 3.1 | 8.3 | 14.6 | 19.2 | 5.1 |

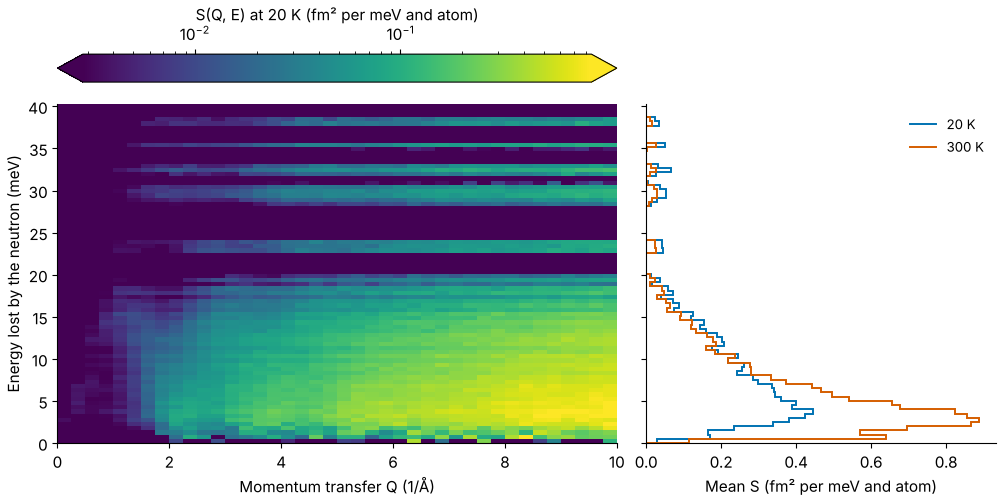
The coherent one-phonon scattering by a powder of S40 at 20 K (left, on a logarithmic scale), and its mean over Q from 2 to 10 1/Å at two temperatures (right). The speckle comes from sampling 100 vectors in each shell of Q.

These are the peaks of the mean spectrum at 20 K. A peak is a bin, 0.50 meV wide, that stands over three combined standard errors above the dip between it and any higher one. The search starts after the first bin that lies wholly above 0.1 THz, and at most the ten highest are listed.

| Energy (meV) | THz | S (fm² per meV and atom) | Standard error of S over ten batches of directions |
| --- | --- | --- | --- |
| 3.8 | 0.91 | 0.4442 | ±0.0086 |
| 9.3 | 2.25 | 0.2599 | ±0.0039 |
| 10.3 | 2.49 | 0.2438 | ±0.0042 |
| 11.8 | 2.86 | 0.2072 | ±0.0022 |
| 16.3 | 3.95 | 0.0869 | ±0.0015 |
| 17.8 | 4.32 | 0.0723 | ±0.0016 |
| 22.9 | 5.53 | 0.0443 | ±0.0009 |
| 29.9 | 7.23 | 0.0529 | ±0.0010 |
| 32.4 | 7.84 | 0.0652 | ±0.0014 |
| 35.4 | 8.57 | 0.0494 | ±0.0010 |

### Limits

As a test, six supercells were drawn from the harmonic phonons' own distribution of displacements, with zero-point motion. This is the rms force that the harmonic constants miss in them, as a share of the whole, at the first of 100, 300 and 600 K where it passes 40%. A large share need not shift an element's mean frequency much.

| T (K) | All atoms of S40 | Mg | Fe | Zn | Br | Ag | Ba |
| --- | --- | --- | --- | --- | --- | --- | --- |
| 300 | 38% | 47% | 33% | 29% | 36% | 56% | 41% |
| 600 | 55% | 61% | 50% | 39% | 53% | 83% | 51% |

The bars cover the sampling alone. Incoherent scattering, absorption, scattering by several phonons and the modes' widths are left out, as is which Q and E an instrument can reach. In S40 55% of the rms force at 600 K isn't harmonic, so its values at that temperature and above are rough. For Ag in S40 56% of the rms force isn't harmonic at 300 K, so that element's motion is rough from there. No separate long-range electric term is added to the phonons, so the splitting of longitudinal from transverse optical modes is missing at Γ and rough near it. The potential has no spins, and magnetic scattering is left out.

## Powder patterns and thermal motion of polymorph S40

DFT here is VASP in r²SCAN+rVV10.

The phonons here are calculated in the learned interatomic potential that was used for the structure search.

A powder pattern is how a laboratory would recognise the phase. The lines' places follow from the cell by Bragg's law, λ = 2d sin θ, and their strengths from the structure factor F = Σ f·exp(−2π² g·U·g)·exp(2πi g·r), summed over the atoms. Here g is the reciprocal vector of length 1/d, r an atom's place, U its tensor of mean square displacements, and f its scattering strength. For X-rays f starts at the atomic number and falls with sin θ/λ, and for neutrons it's a fixed length, which doesn't grow with the atomic number. Both come from standard tables for neutral, natural atoms. The wavelength is set to λ = 1.5406 Å (copper Kα₁) throughout.

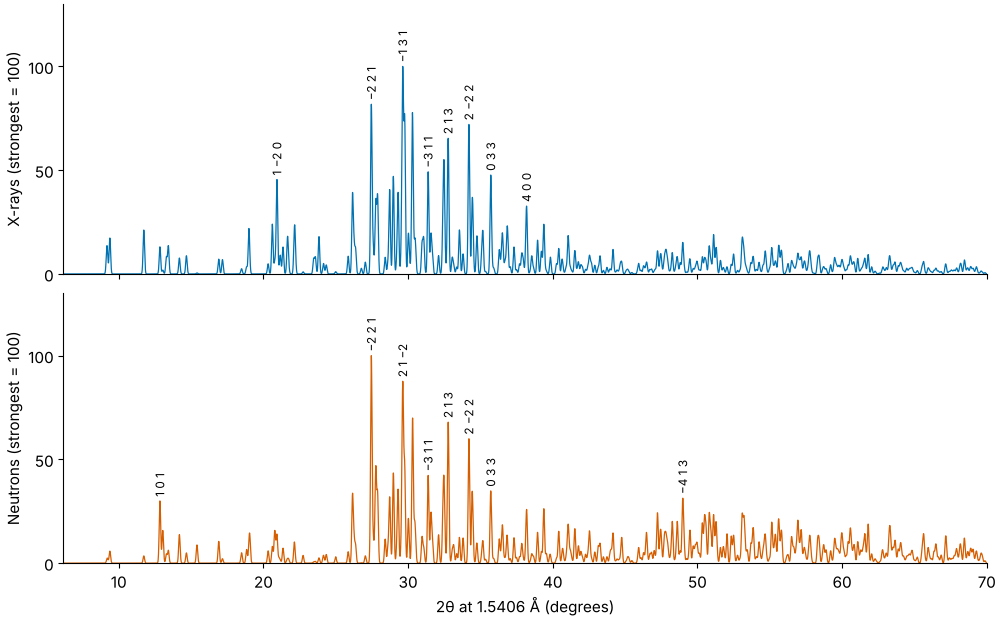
The calculated powder pattern of S40, for X-rays (top) and neutrons (bottom). Lines are given a full width of 0.12°, and some strong peaks are labelled, in the conventional cell of S40, by the reflection that adds the most at their top.

### Polymorph S40

DFT's static cell, in P1, has a = 9.370, b = 9.636 and c = 9.744 Å, with α = 80.2°, β = 87.1° and γ = 89.5°. The thermal strain comes from the learned potential's phonons in twelve strained cells. To first order it is the elastic compliance times Σ E·γ/V, where E is a mode's energy with its zero-point part, γ its Grüneisen tensor and V the volume. At 300 K that gives 0.63%, 1.33% and 0.73% along a, b and c. The cell then has a = 9.429, b = 9.765 and c = 9.815 Å, with α = 79.2°, β = 87.2° and γ = 88.4°, which is 2.4% larger in volume. The fractional coordinates are left as DFT's.

#### Thermal motion

An atom of mass m has U = Σ E·e·e*/(m·ω²), averaged over the mesh's wave vectors and summed over the branches, where E is a mode's energy with its zero-point part and e the atom's part of its eigenvector. These come from the learned potential's harmonic phonons, on a mesh of 8×8×8. A finite mesh misses a little of the longest waves' motion. At 300 K the distinct sites have the following, in Å², with B = 8π²U for the mean.

| Element and Wyckoff letter | x | y | z | Least U | Middle | Greatest | Mean U | B |
| --- | --- | --- | --- | --- | --- | --- | --- | --- |
| Mg a | 0.9082 | 0.7631 | 0.6517 | 0.0194 | 0.0218 | 0.0232 | 0.0215 | 1.69 |
| Fe a | 0.0790 | 0.3929 | 0.3722 | 0.0183 | 0.0241 | 0.0465 | 0.0296 | 2.34 |
| Zn a | 0.5663 | 0.9938 | 0.1614 | 0.0171 | 0.0242 | 0.0297 | 0.0237 | 1.87 |
| Br a | 0.0330 | 0.1513 | 0.1110 | 0.0194 | 0.0238 | 0.0279 | 0.0237 | 1.87 |
| Br a | 0.4289 | 0.6020 | 0.1359 | 0.0193 | 0.0216 | 0.0516 | 0.0308 | 2.44 |
| Br a | 0.7571 | 0.8625 | 0.0753 | 0.0187 | 0.0260 | 0.0298 | 0.0248 | 1.96 |
| Br a | 0.2948 | 0.2590 | 0.3547 | 0.0225 | 0.0227 | 0.0317 | 0.0256 | 2.02 |
| Br a | 0.6286 | 0.2386 | 0.1259 | 0.0230 | 0.0288 | 0.0340 | 0.0286 | 2.26 |
| Br a | 0.8133 | 0.6951 | 0.4252 | 0.0203 | 0.0269 | 0.0394 | 0.0289 | 2.28 |
| Br a | 0.4445 | 0.8774 | 0.3716 | 0.0145 | 0.0228 | 0.0354 | 0.0242 | 1.91 |
| Br a | 0.8629 | 0.2921 | 0.4683 | 0.0217 | 0.0333 | 0.0415 | 0.0321 | 2.54 |
| Br a | 0.1689 | 0.5776 | 0.4786 | 0.0203 | 0.0267 | 0.0304 | 0.0258 | 2.04 |
| Br a | 0.6925 | 0.9213 | 0.6924 | 0.0175 | 0.0230 | 0.0415 | 0.0274 | 2.16 |
| Br a | 0.0644 | 0.9488 | 0.4900 | 0.0177 | 0.0195 | 0.0307 | 0.0227 | 1.79 |
| Br a | 0.1518 | 0.2564 | 0.7250 | 0.0189 | 0.0233 | 0.0251 | 0.0224 | 1.77 |
| Br a | 0.8367 | 0.5271 | 0.8098 | 0.0194 | 0.0317 | 0.0499 | 0.0337 | 2.66 |
| Br a | 0.0610 | 0.8427 | 0.8542 | 0.0162 | 0.0188 | 0.0409 | 0.0253 | 2.00 |
| Br a | 0.5376 | 0.2677 | 0.7148 | 0.0188 | 0.0194 | 0.0286 | 0.0223 | 1.76 |
| Br a | 0.0277 | 0.5092 | 0.1444 | 0.0203 | 0.0350 | 0.0421 | 0.0324 | 2.56 |
| Br a | 0.3996 | 0.6377 | 0.7416 | 0.0201 | 0.0241 | 0.0386 | 0.0276 | 2.18 |
| Br a | 0.3743 | 0.9931 | 0.9982 | 0.0173 | 0.0234 | 0.0292 | 0.0233 | 1.84 |
| Ag a | 0.6227 | 0.6772 | 0.9154 | 0.0285 | 0.0404 | 0.0729 | 0.0473 | 3.73 |
| Ba a | 0.3159 | 0.3456 | 0.9803 | 0.0167 | 0.0219 | 0.0267 | 0.0218 | 1.72 |
| Ba a | 0.1068 | 0.8272 | 0.1994 | 0.0160 | 0.0195 | 0.0418 | 0.0258 | 2.03 |
| Ba a | 0.5259 | 0.5236 | 0.4577 | 0.0196 | 0.0301 | 0.0312 | 0.0270 | 2.13 |
| Ba a | 0.3420 | 0.9879 | 0.6654 | 0.0163 | 0.0186 | 0.0231 | 0.0193 | 1.52 |
| Ba a | 0.8437 | 0.1594 | 0.8442 | 0.0165 | 0.0230 | 0.0289 | 0.0228 | 1.80 |

| T (K) | Mean U of Mg | Mean U of Fe | Mean U of Zn | Mean U of Br | Mean U of Ag | Mean U of Ba |
| --- | --- | --- | --- | --- | --- | --- |
| 0 | 0.0040 | 0.0029 | 0.0027 | 0.0029 | 0.0036 | 0.0021 |
| 100 | 0.0084 | 0.0104 | 0.0084 | 0.0094 | 0.0161 | 0.0080 |
| 200 | 0.0147 | 0.0199 | 0.0159 | 0.0180 | 0.0316 | 0.0156 |
| 300 | 0.0215 | 0.0296 | 0.0237 | 0.0268 | 0.0473 | 0.0233 |
| 400 | 0.0283 | 0.0394 | 0.0314 | 0.0356 | 0.0630 | 0.0310 |
| 600 | 0.0421 | 0.0589 | 0.0470 | 0.0533 | 0.0944 | 0.0465 |
| 900 | 0.0629 | 0.0883 | 0.0705 | 0.0798 | 0.1416 | 0.0697 |

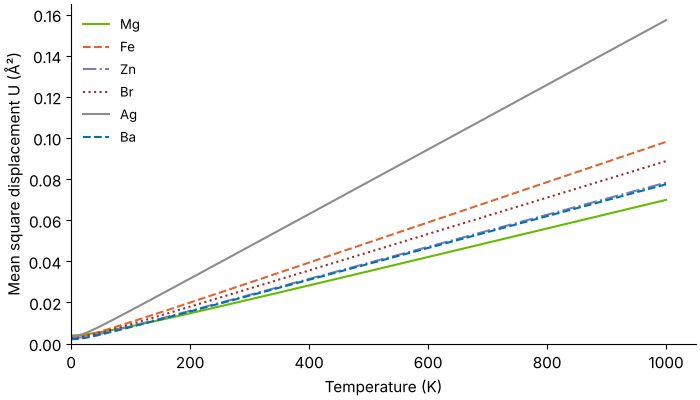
The harmonic mean square displacement along one direction in S40, averaged over directions and over each element's atoms. What remains at 0 K is zero-point motion.

#### The strongest X-ray line, worked through

For −2 2 1, d = 3.2458 Å, so 2θ = 27.46° and sin θ/λ = 0.1540 per Å. Each element's sum is over its atoms in the calculated cell of 27, and holds their phases and thermal factors.

| Element | f (electrons) | Sum, real part | Imaginary part |
| --- | --- | --- | --- |
| Mg | 9.42 | −0.619 | 0.733 |
| Fe | 21.67 | 0.954 | 0.000 |
| Zn | 25.96 | 0.950 | 0.098 |
| Br | 29.90 | −0.314 | 13.099 |
| Ag | 40.92 | 0.900 | 0.139 |
| Ba | 47.58 | −0.586 | −0.325 |

Adding f times each sum gives |F| = 393.3 electrons. The line's strength is |F|² times the number of equivalent reflections, 2, times the Lorentz and polarisation factor (1 + cos²2θ)/(sin²θ·cos θ) = 32.7. Neutrons have the same form without the factor 1 + cos²2θ.

#### Lines

From 2θ = 3.1° to 70°, 564 distinct reflections reach 1% of the strongest for X-rays or for neutrons. These are the 150 strongest. Reflections that overlap are listed apart.

| h k l | d (Å) | 2θ (°) | Equivalents | X-ray F (electrons) | X-ray strength (strongest = 100) | Neutron F (fm) | Neutron strength (strongest = 100) |
| --- | --- | --- | --- | --- | --- | --- | --- |
| 0 0 1 | 9.6305 | 9.18 | 2 | 44.8 | 12.3 | 2.5 | 0.6 |
| 1 0 0 | 9.4159 | 9.39 | 2 | 60.4 | 21.3 | 7.9 | 5.8 |
| 0 1 1 | 7.5369 | 11.73 | 2 | 83.7 | 26.1 | 7.6 | 3.5 |
| 1 0 1 | 6.8860 | 12.85 | 2 | 72.1 | 16.1 | 24.4 | 30.2 |
| 1 1 0 | 6.7829 | 13.04 | 2 | 27.6 | 2.3 | 18.0 | 15.8 |
| 1 −1 0 | 6.6556 | 13.29 | 2 | 58.2 | 9.8 | 9.5 | 4.3 |
| 1 0 −1 | 6.5890 | 13.43 | 2 | 76.3 | 16.5 | 11.5 | 6.1 |
| 0 1 −1 | 6.2364 | 14.19 | 2 | 61.1 | 9.5 | 18.3 | 13.8 |
| 1 1 1 | 6.0311 | 14.68 | 2 | 67.6 | 10.8 | 11.3 | 5.0 |
| −1 1 1 | 5.7472 | 15.41 | 2 | 16.6 | 0.6 | 15.8 | 8.8 |
| 1 −1 1 | 5.2386 | 16.91 | 2 | 70.5 | 8.8 | 19.0 | 10.5 |
| 1 1 −1 | 5.1610 | 17.17 | 2 | 70.4 | 8.5 | 8.7 | 2.1 |
| 0 1 2 | 4.6678 | 19.00 | 2 | 137.0 | 26.2 | 15.7 | 5.7 |
| 0 2 1 | 4.6535 | 19.06 | 2 | 34.3 | 1.6 | 21.9 | 11.1 |
| 2 0 1 | 4.3051 | 20.61 | 2 | 157.6 | 29.3 | 19.9 | 7.9 |
| 1 1 2 | 4.2713 | 20.78 | 2 | 73.6 | 6.3 | 27.2 | 14.5 |
| 1 −2 0 | 4.2401 | 20.93 | 2 | 181.9 | 37.8 | 26.2 | 13.3 |
| 1 2 1 | 4.2392 | 20.94 | 2 | 124.7 | 17.7 | 1.6 | 0.1 |
| 2 −1 0 | 4.1947 | 21.16 | 2 | 98.5 | 10.8 | 7.9 | 1.2 |
| 2 0 −1 | 4.1579 | 21.35 | 2 | 120.9 | 16.0 | 19.7 | 7.2 |
| −1 1 2 | 4.0983 | 21.67 | 2 | 138.2 | 20.3 | 7.9 | 1.1 |
| 0 1 −2 | 4.0125 | 22.14 | 2 | 135.7 | 18.7 | 23.7 | 9.7 |
| 0 2 −1 | 4.0034 | 22.19 | 2 | 118.9 | 14.3 | 6.9 | 0.8 |
| 2 −1 1 | 3.7871 | 23.47 | 2 | 98.3 | 8.7 | 6.2 | 0.6 |
| 0 2 2 | 3.7685 | 23.59 | 2 | 103.9 | 9.6 | 7.3 | 0.8 |
| 1 −1 2 | 3.7302 | 23.83 | 2 | 130.5 | 14.8 | 10.9 | 1.8 |
| 2 1 −1 | 3.7285 | 23.85 | 2 | 92.6 | 7.5 | 7.2 | 0.8 |
| 2 0 2 | 3.4430 | 25.86 | 2 | 112.5 | 9.3 | 20.4 | 5.4 |
| 2 1 2 | 3.4043 | 26.16 | 2 | 253.4 | 46.0 | 50.6 | 32.2 |
| 2 2 0 | 3.3914 | 26.26 | 2 | 149.4 | 15.9 | 29.9 | 11.1 |
| 2 2 1 | 3.3773 | 26.37 | 2 | 142.9 | 14.4 | 26.1 | 8.4 |
| 2 0 −2 | 3.2945 | 27.04 | 2 | 102.7 | 7.0 | 17.3 | 3.5 |
| −2 2 1 | 3.2458 | 27.46 | 2 | 393.3 | 100.0 | 93.4 | 100.0 |
| −2 1 2 | 3.2319 | 27.58 | 2 | 153.6 | 15.1 | 31.3 | 11.1 |
| 0 0 3 | 3.2102 | 27.77 | 2 | 255.2 | 41.1 | 62.3 | 43.6 |
| 0 3 0 | 3.1963 | 27.89 | 2 | 268.7 | 45.1 | 54.2 | 32.7 |
| 3 0 0 | 3.1386 | 28.41 | 2 | 128.4 | 9.9 | 32.9 | 11.6 |
| 0 2 −2 | 3.1182 | 28.60 | 2 | 99.5 | 5.9 | 26.3 | 7.3 |
| 1 1 3 | 3.1054 | 28.72 | 2 | 291.0 | 49.7 | 54.1 | 30.8 |
| 1 0 3 | 3.0802 | 28.96 | 2 | 186.2 | 20.0 | 31.5 | 10.3 |
| 1 3 1 | 3.0780 | 28.99 | 2 | 260.7 | 39.2 | 57.4 | 34.1 |
| 2 −2 1 | 3.0536 | 29.22 | 2 | 115.2 | 7.5 | 26.3 | 7.1 |
| 2 2 −1 | 3.0460 | 29.30 | 2 | 139.3 | 10.9 | 32.6 | 10.8 |
| 1 3 0 | 3.0442 | 29.31 | 2 | 254.2 | 36.3 | 48.4 | 23.7 |
| 3 0 1 | 3.0237 | 29.52 | 2 | 114.7 | 7.3 | 23.9 | 5.7 |
| 2 2 2 | 3.0156 | 29.60 | 2 | 152.6 | 12.8 | 36.0 | 12.9 |
| −1 3 1 | 3.0149 | 29.61 | 2 | 312.2 | 53.7 | 53.3 | 28.3 |
| 2 1 −2 | 3.0113 | 29.64 | 2 | 269.8 | 40.0 | 60.2 | 36.0 |
| 1 −3 0 | 3.0093 | 29.66 | 2 | 222.7 | 27.2 | 42.4 | 17.8 |
| 3 1 0 | 2.9997 | 29.76 | 2 | 298.2 | 48.4 | 54.3 | 29.0 |
| 1 0 −3 | 2.9984 | 29.77 | 2 | 271.5 | 40.1 | 39.7 | 15.5 |
| 1 −2 2 | 2.9745 | 30.02 | 2 | 206.8 | 22.9 | 47.1 | 21.4 |
| 3 1 1 | 2.9496 | 30.28 | 2 | 281.1 | 41.5 | 40.0 | 15.2 |
| 3 0 −1 | 2.9461 | 30.31 | 2 | 208.0 | 22.6 | 44.0 | 18.4 |
| 1 2 −2 | 2.9459 | 30.32 | 2 | 270.4 | 38.3 | 64.5 | 39.5 |
| 0 2 3 | 2.9333 | 30.45 | 2 | 159.5 | 13.2 | 40.5 | 15.4 |
| 0 3 2 | 2.9274 | 30.51 | 2 | 154.4 | 12.3 | 28.5 | 7.6 |
| 0 1 −3 | 2.8858 | 30.96 | 2 | 184.4 | 17.0 | 36.7 | 12.3 |
| 0 3 −1 | 2.8768 | 31.06 | 2 | 159.8 | 12.7 | 19.2 | 3.4 |
| −2 2 2 | 2.8736 | 31.10 | 2 | 135.4 | 9.1 | 21.5 | 4.2 |
| −3 1 1 | 2.8480 | 31.39 | 2 | 351.0 | 59.9 | 68.5 | 41.9 |
| 1 3 2 | 2.8311 | 31.58 | 2 | 218.2 | 22.8 | 51.4 | 23.3 |
| 3 −1 1 | 2.8220 | 31.68 | 2 | 148.4 | 10.5 | 33.7 | 10.0 |
| 1 −1 3 | 2.7858 | 32.10 | 2 | 147.1 | 10.0 | 36.6 | 11.4 |
| −1 3 2 | 2.7611 | 32.40 | 2 | 144.7 | 9.5 | 31.7 | 8.4 |
| −1 2 3 | 2.7602 | 32.41 | 2 | 180.1 | 14.7 | 36.3 | 11.0 |
| 1 3 −1 | 2.7543 | 32.48 | 2 | 355.6 | 57.0 | 63.3 | 33.5 |
| 1 1 −3 | 2.7333 | 32.74 | 2 | 262.6 | 30.6 | 49.2 | 19.9 |
| 2 1 3 | 2.7298 | 32.78 | 2 | 359.0 | 57.0 | 80.5 | 53.3 |
| 2 0 3 | 2.7084 | 33.05 | 2 | 146.1 | 9.3 | 26.5 | 5.7 |
| 2 3 1 | 2.7001 | 33.15 | 2 | 110.8 | 5.3 | 31.8 | 8.2 |
| 3 1 2 | 2.6696 | 33.54 | 2 | 215.2 | 19.5 | 37.9 | 11.3 |
| 2 3 0 | 2.6680 | 33.56 | 2 | 130.0 | 7.1 | 12.7 | 1.3 |
| 3 2 0 | 2.6491 | 33.81 | 2 | 139.8 | 8.1 | 32.7 | 8.3 |
| 2 −3 0 | 2.6214 | 34.18 | 2 | 160.6 | 10.4 | 28.4 | 6.2 |
| 2 −2 2 | 2.6193 | 34.21 | 2 | 445.3 | 79.9 | 84.5 | 54.3 |
| 3 −2 0 | 2.6035 | 34.42 | 2 | 155.3 | 9.6 | 35.1 | 9.2 |
| −2 1 3 | 2.6034 | 34.42 | 2 | 221.3 | 19.5 | 50.2 | 18.9 |
| 2 0 −3 | 2.5995 | 34.47 | 2 | 242.0 | 23.2 | 37.6 | 10.6 |
| 2 2 −2 | 2.5805 | 34.74 | 2 | 163.9 | 10.5 | 29.4 | 6.4 |
| 3 0 −2 | 2.5779 | 34.77 | 2 | 187.0 | 13.6 | 23.2 | 4.0 |
| −3 2 1 | 2.5555 | 35.09 | 2 | 160.7 | 9.9 | 21.4 | 3.3 |
| 2 2 3 | 2.5497 | 35.17 | 2 | 245.2 | 22.8 | 37.1 | 9.9 |
| 0 3 3 | 2.5123 | 35.71 | 2 | 390.6 | 56.0 | 69.4 | 33.7 |
| 3 −1 2 | 2.5074 | 35.78 | 2 | 141.0 | 7.3 | 22.0 | 3.4 |
| 3 −2 1 | 2.4730 | 36.30 | 2 | 148.0 | 7.8 | 37.3 | 9.5 |
| 0 2 −3 | 2.4628 | 36.45 | 2 | 142.5 | 7.1 | 27.1 | 4.9 |
| 1 3 3 | 2.4578 | 36.53 | 2 | 215.6 | 16.2 | 43.4 | 12.7 |
| 3 1 −2 | 2.4383 | 36.83 | 2 | 126.3 | 5.5 | 34.3 | 7.8 |
| −2 3 2 | 2.4382 | 36.83 | 2 | 186.1 | 11.9 | 24.6 | 4.0 |
| 0 4 1 | 2.4355 | 36.88 | 2 | 171.7 | 10.1 | 15.5 | 1.6 |
| 0 0 4 | 2.4076 | 37.32 | 2 | 219.3 | 16.0 | 43.6 | 12.3 |
| 1 3 −2 | 2.3749 | 37.85 | 2 | 184.3 | 11.0 | 37.5 | 8.9 |
| 1 2 −3 | 2.3687 | 37.95 | 2 | 157.0 | 7.9 | 18.7 | 2.2 |
| 1 0 4 | 2.3577 | 38.14 | 2 | 184.7 | 10.8 | 28.8 | 5.2 |
| −3 2 2 | 2.3552 | 38.18 | 2 | 172.0 | 9.4 | 33.2 | 6.9 |
| 4 0 0 | 2.3540 | 38.20 | 2 | 281.3 | 25.0 | 51.6 | 16.5 |
| 1 4 0 | 2.3337 | 38.55 | 2 | 170.3 | 9.0 | 23.6 | 3.4 |
| 3 1 3 | 2.3109 | 38.94 | 2 | 201.4 | 12.3 | 40.0 | 9.6 |
| 3 0 3 | 2.2953 | 39.22 | 2 | 153.5 | 7.0 | 19.0 | 2.1 |
| 3 3 1 | 2.2862 | 39.38 | 2 | 314.8 | 29.3 | 66.9 | 26.3 |
| 3 3 0 | 2.2610 | 39.84 | 2 | 179.9 | 9.3 | 20.7 | 2.5 |
| 3 −2 2 | 2.2302 | 40.41 | 2 | 228.3 | 14.6 | 50.3 | 14.2 |
| 3 −3 0 | 2.2185 | 40.63 | 2 | 161.2 | 7.2 | 21.2 | 2.5 |
| 3 0 −3 | 2.1963 | 41.06 | 2 | 269.8 | 19.6 | 53.0 | 15.3 |
| 2 3 −2 | 2.1728 | 41.53 | 2 | 177.0 | 8.2 | 42.7 | 9.8 |
| 0 3 4 | 2.1236 | 42.54 | 2 | 195.6 | 9.5 | 52.5 | 14.1 |
| −1 3 4 | 2.0490 | 44.16 | 2 | 189.1 | 8.2 | 45.0 | 9.7 |
| 1 3 −3 | 2.0230 | 44.76 | 2 | 161.5 | 5.8 | 48.9 | 11.2 |
| 3 4 0 | 1.9227 | 47.23 | 2 | 242.2 | 11.5 | 70.7 | 21.3 |
| 4 3 0 | 1.9128 | 47.50 | 2 | 157.3 | 4.8 | 42.2 | 7.5 |
| 1 0 5 | 1.9036 | 47.74 | 2 | 190.2 | 6.9 | 46.0 | 8.9 |
| −3 1 4 | 1.8844 | 48.26 | 2 | 128.4 | 3.1 | 41.3 | 7.0 |
| 1 5 2 | 1.8840 | 48.27 | 2 | 154.0 | 4.4 | 43.7 | 7.9 |
| 1 −5 0 | 1.8723 | 48.59 | 2 | 195.2 | 7.0 | 57.1 | 13.3 |
| −4 1 3 | 1.8584 | 48.98 | 2 | 201.0 | 7.3 | 61.0 | 14.9 |
| −1 5 2 | 1.8576 | 49.00 | 2 | 209.4 | 7.9 | 54.9 | 12.1 |
| 2 4 −2 | 1.8404 | 49.48 | 2 | 196.3 | 6.8 | 61.4 | 14.9 |
| 5 0 −1 | 1.8330 | 49.70 | 2 | 129.0 | 2.9 | 42.8 | 7.2 |
| 3 −4 1 | 1.8118 | 50.32 | 2 | 170.3 | 4.9 | 50.9 | 9.9 |
| 2 0 5 | 1.8109 | 50.35 | 2 | 173.9 | 5.1 | 50.0 | 9.6 |
| −5 1 1 | 1.8062 | 50.49 | 2 | 198.1 | 6.6 | 63.0 | 15.2 |
| 1 −1 5 | 1.8032 | 50.58 | 2 | 148.3 | 3.7 | 47.6 | 8.6 |
| 3 3 4 | 1.8024 | 50.60 | 2 | 141.0 | 3.3 | 45.3 | 7.8 |
| 3 4 3 | 1.7957 | 50.81 | 2 | 224.4 | 8.4 | 53.2 | 10.7 |
| 4 1 −3 | 1.7945 | 50.84 | 2 | 171.6 | 4.9 | 48.3 | 8.8 |
| 2 5 2 | 1.7917 | 50.93 | 2 | 138.9 | 3.2 | 46.5 | 8.1 |
| −2 5 1 | 1.7855 | 51.12 | 2 | 363.5 | 21.7 | 75.7 | 21.4 |
| −1 5 3 | 1.7557 | 52.05 | 2 | 88.4 | 1.2 | 53.4 | 10.3 |
| 1 −3 4 | 1.7469 | 52.33 | 2 | 140.4 | 3.1 | 44.9 | 7.3 |
| 5 −2 0 | 1.7416 | 52.50 | 2 | 247.8 | 9.5 | 50.7 | 9.2 |
| 5 −1 2 | 1.7240 | 53.08 | 2 | 316.2 | 15.1 | 74.0 | 19.2 |
| 5 2 2 | 1.7188 | 53.25 | 2 | 134.3 | 2.7 | 45.4 | 7.2 |
| 5 −2 1 | 1.7057 | 53.69 | 2 | 194.4 | 5.6 | 50.6 | 8.8 |
| 1 −2 5 | 1.6647 | 55.13 | 2 | 261.2 | 9.4 | 56.9 | 10.7 |
| 5 1 3 | 1.6642 | 55.14 | 2 | 197.7 | 5.4 | 47.3 | 7.4 |
| 3 5 2 | 1.6578 | 55.38 | 2 | 187.2 | 4.8 | 49.8 | 8.1 |
| 2 3 −4 | 1.6453 | 55.83 | 2 | 236.5 | 7.5 | 51.1 | 8.4 |
| −3 1 5 | 1.6276 | 56.50 | 2 | 220.2 | 6.3 | 57.6 | 10.5 |
| 0 2 6 | 1.6158 | 56.94 | 2 | 283.5 | 10.3 | 73.4 | 16.9 |
| 1 6 1 | 1.6100 | 57.17 | 2 | 182.2 | 4.2 | 51.8 | 8.4 |
| 1 6 2 | 1.5955 | 57.74 | 2 | 245.3 | 7.5 | 45.6 | 6.4 |
| 5 0 −3 | 1.5939 | 57.80 | 2 | 201.6 | 5.1 | 48.4 | 7.2 |
| −3 4 4 | 1.5814 | 58.30 | 2 | 235.3 | 6.7 | 52.5 | 8.3 |
| −2 4 5 | 1.5418 | 59.95 | 2 | 171.9 | 3.4 | 51.6 | 7.7 |
| 0 6 −1 | 1.5310 | 60.42 | 2 | 185.0 | 3.9 | 53.6 | 8.2 |
| 0 3 −5 | 1.5281 | 60.54 | 2 | 192.3 | 4.1 | 51.4 | 7.6 |
| 6 2 0 | 1.4999 | 61.80 | 2 | 201.4 | 4.3 | 52.0 | 7.5 |
| 4 −1 5 | 1.4690 | 63.25 | 2 | 218.0 | 4.8 | 52.1 | 7.3 |
| 3 −4 4 | 1.4054 | 66.47 | 2 | 176.8 | 2.9 | 57.3 | 8.2 |

### Limits

As a test, six supercells were drawn from the harmonic phonons' own distribution of displacements, with zero-point motion. This is the rms force that the harmonic constants miss in them, as a share of the whole, at the first of 100, 300 and 600 K where it passes 40%. A large share need not shift an element's mean frequency much.

| T (K) | All atoms of S40 | Mg | Fe | Zn | Br | Ag | Ba |
| --- | --- | --- | --- | --- | --- | --- | --- |
| 300 | 38% | 47% | 33% | 29% | 36% | 56% | 41% |
| 600 | 55% | 61% | 50% | 39% | 53% | 83% | 51% |

Texture, absorption, anomalous scattering and diffuse scattering are left out. The neutron pattern is the nuclei's alone, with no magnetic lines. In S40 55% of the rms force at 600 K isn't harmonic, so its values at that temperature and above are rough. For Ag in S40 56% of the rms force isn't harmonic at 300 K, so that element's motion is rough from there. No separate long-range electric term is added to the phonons, so the splitting of longitudinal from transverse optical modes is missing at Γ and rough near it. Fluorescence from Fe would raise the background at this wavelength (copper Kα₁).

## Local structure and the atoms' vibrations of polymorph S40

The phonons here are calculated in the learned interatomic potential that was used for the structure search.

Total scattering and X-ray absorption fine structure see distances between atoms, blurred by vibration. Neighbours tend to move together, so the blur is less than their separate motions would give. For two atoms joined by the unit vector d, the mean square relative displacement is σ² = d·U₁·d + d·U₂·d − 2⟨(d·u₁)(d·u₂)⟩, where U is an atom's own mean square displacement and the last term is summed over all the phonons with their phases.

### Polymorph S40

The phonons are the learned potential's, from a supercell of 216 atoms and a mesh of 8×8×8 wave vectors. Distances are those of its static structure, with no thermal expansion.

#### Near contacts

Each row is a set of contacts that symmetry makes equal, in the first shell of its two elements. Two elements are listed if their shortest distance is within 1.25 times the larger of their nearest-neighbour distances. A shell ends at the widest gap in their distances that begins within 1.35 times the shortest. σ² is in Å². The last column is the share of the two atoms' separate motion at 300 K that their moving together removes.

| Pair | Length (Å) | In the primitive cell | σ² at 20 K | σ² at 100 K | σ² at 200 K | σ² at 300 K | σ² at 450 K | σ² at 600 K | Correlation |
| --- | --- | --- | --- | --- | --- | --- | --- | --- | --- |
| Mg–Br | 2.560 | 1 | 0.0039 | 0.0043 | 0.0060 | 0.0081 | 0.0116 | 0.0152 | 80% |
| Mg–Br | 2.575 | 1 | 0.0037 | 0.0042 | 0.0059 | 0.0081 | 0.0115 | 0.0151 | 79% |
| Mg–Br | 2.588 | 1 | 0.0038 | 0.0045 | 0.0065 | 0.0089 | 0.0128 | 0.0167 | 79% |
| Mg–Br | 2.596 | 1 | 0.0041 | 0.0047 | 0.0067 | 0.0092 | 0.0132 | 0.0173 | 79% |
| Mg–Br | 2.704 | 1 | 0.0050 | 0.0069 | 0.0111 | 0.0158 | 0.0231 | 0.0306 | 60% |
| Fe–Br | 2.333 | 1 | 0.0018 | 0.0020 | 0.0027 | 0.0036 | 0.0050 | 0.0065 | 92% |
| Fe–Br | 2.380 | 1 | 0.0021 | 0.0022 | 0.0030 | 0.0041 | 0.0058 | 0.0076 | 95% |
| Fe–Br | 2.383 | 1 | 0.0020 | 0.0022 | 0.0030 | 0.0040 | 0.0056 | 0.0073 | 93% |
| Fe–Br | 2.401 | 1 | 0.0021 | 0.0023 | 0.0032 | 0.0043 | 0.0061 | 0.0080 | 91% |
| Zn–Br | 2.376 | 1 | 0.0021 | 0.0023 | 0.0032 | 0.0043 | 0.0062 | 0.0081 | 90% |
| Zn–Br | 2.395 | 1 | 0.0021 | 0.0024 | 0.0035 | 0.0048 | 0.0068 | 0.0090 | 86% |
| Zn–Br | 2.397 | 1 | 0.0022 | 0.0025 | 0.0035 | 0.0048 | 0.0070 | 0.0091 | 91% |
| Zn–Br | 2.459 | 1 | 0.0026 | 0.0031 | 0.0048 | 0.0067 | 0.0098 | 0.0129 | 85% |
| Ag–Br | 2.692 | 1 | 0.0032 | 0.0053 | 0.0093 | 0.0136 | 0.0201 | 0.0267 | 82% |
| Ag–Br | 2.725 | 1 | 0.0034 | 0.0061 | 0.0110 | 0.0161 | 0.0240 | 0.0319 | 71% |
| Ag–Br | 2.831 | 1 | 0.0045 | 0.0095 | 0.0177 | 0.0261 | 0.0390 | 0.0518 | 68% |
| Ag–Br | 2.885 | 1 | 0.0050 | 0.0116 | 0.0220 | 0.0326 | 0.0487 | 0.0648 | 53% |
| Ag–Br | 3.028 | 1 | 0.0076 | 0.0222 | 0.0431 | 0.0642 | 0.0961 | 0.1280 | 33% |
| Ba–Br | 3.135 | 1 | 0.0026 | 0.0039 | 0.0067 | 0.0097 | 0.0143 | 0.0190 | 82% |
| Ba–Br | 3.135 | 1 | 0.0026 | 0.0037 | 0.0062 | 0.0090 | 0.0133 | 0.0176 | 76% |
| Ba–Br | 3.164 | 1 | 0.0028 | 0.0042 | 0.0072 | 0.0105 | 0.0156 | 0.0207 | 75% |
| Ba–Br | 3.189 | 1 | 0.0028 | 0.0042 | 0.0074 | 0.0107 | 0.0158 | 0.0210 | 73% |
| Ba–Br | 3.191 | 1 | 0.0029 | 0.0045 | 0.0079 | 0.0115 | 0.0171 | 0.0226 | 74% |
| Ba–Br | 3.218 | 1 | 0.0031 | 0.0051 | 0.0092 | 0.0134 | 0.0199 | 0.0264 | 69% |
| Ba–Br | 3.226 | 1 | 0.0029 | 0.0046 | 0.0081 | 0.0119 | 0.0176 | 0.0234 | 71% |
| Ba–Br | 3.231 | 1 | 0.0029 | 0.0047 | 0.0083 | 0.0122 | 0.0181 | 0.0240 | 69% |
| Ba–Br | 3.233 | 1 | 0.0031 | 0.0050 | 0.0090 | 0.0131 | 0.0194 | 0.0258 | 69% |
| Ba–Br | 3.252 | 1 | 0.0032 | 0.0054 | 0.0096 | 0.0141 | 0.0210 | 0.0279 | 72% |
| Ba–Br | 3.262 | 1 | 0.0029 | 0.0049 | 0.0086 | 0.0126 | 0.0187 | 0.0249 | 66% |
| Ba–Br | 3.263 | 1 | 0.0030 | 0.0050 | 0.0089 | 0.0130 | 0.0193 | 0.0256 | 66% |
| Ba–Br | 3.280 | 1 | 0.0030 | 0.0048 | 0.0085 | 0.0124 | 0.0184 | 0.0244 | 69% |
| Ba–Br | 3.281 | 1 | 0.0032 | 0.0054 | 0.0096 | 0.0141 | 0.0209 | 0.0278 | 70% |
| Ba–Br | 3.286 | 1 | 0.0036 | 0.0065 | 0.0119 | 0.0175 | 0.0260 | 0.0346 | 69% |
| Ba–Br | 3.293 | 1 | 0.0032 | 0.0056 | 0.0100 | 0.0147 | 0.0218 | 0.0290 | 60% |
| Ba–Br | 3.301 | 1 | 0.0030 | 0.0052 | 0.0093 | 0.0136 | 0.0201 | 0.0267 | 59% |
| Ba–Br | 3.307 | 1 | 0.0036 | 0.0065 | 0.0118 | 0.0174 | 0.0259 | 0.0344 | 61% |
| Ba–Br | 3.312 | 1 | 0.0033 | 0.0058 | 0.0104 | 0.0153 | 0.0227 | 0.0302 | 58% |
| Ba–Br | 3.317 | 1 | 0.0034 | 0.0059 | 0.0107 | 0.0157 | 0.0234 | 0.0311 | 69% |
| Ba–Br | 3.329 | 1 | 0.0032 | 0.0058 | 0.0105 | 0.0154 | 0.0228 | 0.0303 | 59% |
| Ba–Br | 3.347 | 1 | 0.0036 | 0.0067 | 0.0123 | 0.0181 | 0.0269 | 0.0357 | 68% |
| Ba–Br | 3.349 | 1 | 0.0037 | 0.0069 | 0.0126 | 0.0185 | 0.0276 | 0.0367 | 57% |
| Ba–Br | 3.358 | 1 | 0.0034 | 0.0061 | 0.0110 | 0.0161 | 0.0240 | 0.0318 | 59% |
| Ba–Br | 3.366 | 1 | 0.0037 | 0.0069 | 0.0127 | 0.0187 | 0.0279 | 0.0371 | 65% |
| Ba–Br | 3.368 | 1 | 0.0035 | 0.0067 | 0.0123 | 0.0181 | 0.0269 | 0.0358 | 47% |
| Ba–Br | 3.372 | 1 | 0.0037 | 0.0070 | 0.0129 | 0.0190 | 0.0283 | 0.0377 | 54% |
| Ba–Br | 3.377 | 1 | 0.0038 | 0.0074 | 0.0136 | 0.0200 | 0.0298 | 0.0397 | 59% |
| Ba–Br | 3.378 | 1 | 0.0039 | 0.0078 | 0.0144 | 0.0213 | 0.0317 | 0.0422 | 50% |
| Ba–Br | 3.388 | 1 | 0.0041 | 0.0082 | 0.0152 | 0.0224 | 0.0334 | 0.0444 | 53% |
| Ba–Br | 3.394 | 1 | 0.0040 | 0.0077 | 0.0142 | 0.0210 | 0.0313 | 0.0417 | 55% |
| Ba–Br | 3.417 | 1 | 0.0041 | 0.0084 | 0.0156 | 0.0231 | 0.0344 | 0.0458 | 51% |
| Ba–Br | 3.480 | 1 | 0.0048 | 0.0107 | 0.0202 | 0.0300 | 0.0448 | 0.0597 | 47% |
| Ba–Br | 3.485 | 1 | 0.0044 | 0.0099 | 0.0187 | 0.0277 | 0.0414 | 0.0550 | 41% |
| Ba–Br | 3.510 | 1 | 0.0050 | 0.0125 | 0.0238 | 0.0354 | 0.0529 | 0.0705 | 42% |
| Ba–Br | 3.520 | 1 | 0.0053 | 0.0139 | 0.0267 | 0.0397 | 0.0593 | 0.0789 | 32% |
| Ba–Br | 3.531 | 1 | 0.0048 | 0.0111 | 0.0209 | 0.0311 | 0.0464 | 0.0618 | 47% |
| Ba–Br | 3.589 | 1 | 0.0048 | 0.0112 | 0.0213 | 0.0317 | 0.0473 | 0.0629 | 33% |
| Ba–Br | 3.612 | 1 | 0.0067 | 0.0187 | 0.0363 | 0.0541 | 0.0810 | 0.1079 | 18% |
| Ba–Br | 3.640 | 1 | 0.0058 | 0.0155 | 0.0299 | 0.0445 | 0.0666 | 0.0887 | 22% |
| Ba–Br | 3.662 | 1 | 0.0059 | 0.0158 | 0.0305 | 0.0454 | 0.0679 | 0.0905 | 22% |
| Ba–Br | 3.663 | 1 | 0.0053 | 0.0133 | 0.0255 | 0.0378 | 0.0565 | 0.0753 | 19% |
| Ba–Br | 3.717 | 1 | 0.0070 | 0.0202 | 0.0392 | 0.0585 | 0.0876 | 0.1166 | 14% |
| Ba–Br | 3.785 | 1 | 0.0089 | 0.0295 | 0.0579 | 0.0866 | 0.1296 | 0.1727 | −1% |
| Ba–Br | 3.827 | 1 | 0.0073 | 0.0226 | 0.0441 | 0.0659 | 0.0986 | 0.1313 | −4% |

Where a shell is narrow, a measurement sees its thermal σ² and the static variance of its lengths added together. By kind, and split at any gap of over 0.2 Å, these are:

| Pair | Contacts in the primitive cell | Mean length (Å) | Static variance (Å²) | Thermal σ² at 20 K (Å²) | At 300 K | Range of lengths (Å) | Range of σ² at 300 K |
| --- | --- | --- | --- | --- | --- | --- | --- |
| Mg–Br | 5 | 2.605 | 0.0026 | 0.0041 | 0.0100 | 2.560 to 2.704 | 0.0081 to 0.0158 |
| Fe–Br | 4 | 2.374 | 0.0006 | 0.0020 | 0.0040 | 2.333 to 2.401 | 0.0036 to 0.0043 |
| Zn–Br | 4 | 2.407 | 0.0010 | 0.0022 | 0.0052 | 2.376 to 2.459 | 0.0043 to 0.0067 |
| Ag–Br | 5 | 2.832 | 0.0145 | 0.0047 | 0.0305 | 2.692 to 3.028 | 0.0136 to 0.0642 |
| Ba–Br | 45 | 3.385 | 0.0294 | 0.0040 | 0.0241 | 3.135 to 3.827 | 0.0090 to 0.0866 |

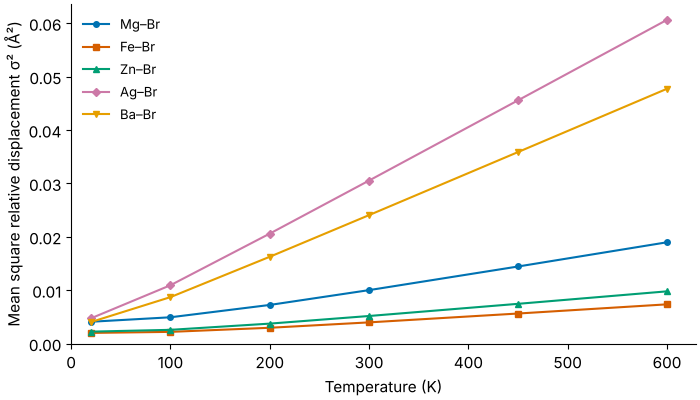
The mean σ² of each kind of near contact in S40. A stiff bond has a small value that rises slowly.

#### Pair distribution

Every pair within 13.5 Å adds a Gaussian of variance σ² at its distance. With ρᵢⱼ(r) the pairs of two elements per Å and per atom, each counted from both of its atoms, ρ the atoms per Å³ and w an element's weight, G(r) = Σ wᵢ·wⱼ·ρᵢⱼ(r)/(⟨w⟩²·r) − 4πr·ρ. Here ρ = 1/31.650. For X-rays w is taken as the atomic number, and for neutrons it is the natural element's scattering length in pymatgen's table. At 300 K, in 1/Å²:

| r (Å) | X-rays | neutrons |
| --- | --- | --- |
| 1.20 | −0.48 | −0.48 |
| 1.30 | −0.52 | −0.52 |
| 1.40 | −0.56 | −0.56 |
| 1.50 | −0.60 | −0.60 |
| 1.60 | −0.64 | −0.64 |
| 1.70 | −0.67 | −0.67 |
| 1.80 | −0.71 | −0.71 |
| 1.90 | −0.75 | −0.75 |
| 2.00 | −0.79 | −0.79 |
| 2.10 | −0.83 | −0.83 |
| 2.20 | −0.85 | −0.82 |
| 2.30 | −0.45 | 0.00 |
| 2.40 | −0.02 | 0.77 |
| 2.50 | −0.53 | −0.15 |
| 2.60 | −0.64 | −0.35 |
| 2.70 | −0.66 | −0.54 |
| 2.80 | −0.77 | −0.76 |
| 2.90 | −0.87 | −0.90 |
| 3.00 | −0.66 | −0.82 |
| 3.10 | 0.22 | −0.30 |
| 3.20 | 1.36 | 0.40 |
| 3.30 | 1.80 | 0.75 |
| 3.40 | 1.49 | 0.79 |
| 3.50 | 1.13 | 0.93 |
| 3.60 | 1.08 | 1.28 |
| 3.70 | 1.17 | 1.64 |
| 3.80 | 1.13 | 1.71 |
| 3.90 | 0.82 | 1.38 |
| 4.00 | 0.40 | 0.85 |
| 4.10 | 0.02 | 0.36 |
| 4.20 | −0.27 | −0.03 |
| 4.30 | −0.53 | −0.37 |
| 4.40 | −0.73 | −0.63 |
| 4.50 | −0.84 | −0.78 |
| 4.60 | −0.87 | −0.84 |
| 4.70 | −0.86 | −0.86 |
| 4.80 | −0.78 | −0.85 |
| 4.90 | −0.64 | −0.80 |
| 5.00 | −0.49 | −0.71 |
| 5.10 | −0.37 | −0.63 |
| 5.20 | −0.24 | −0.56 |
| 5.30 | −0.09 | −0.51 |
| 5.40 | 0.04 | −0.46 |
| 5.50 | 0.09 | −0.37 |
| 5.60 | 0.09 | −0.22 |
| 5.70 | 0.10 | 0.00 |
| 5.80 | 0.15 | 0.23 |
| 5.90 | 0.23 | 0.45 |
| 6.00 | 0.32 | 0.59 |
| 6.10 | 0.38 | 0.63 |
| 6.20 | 0.38 | 0.59 |
| 6.30 | 0.34 | 0.50 |
| 6.40 | 0.29 | 0.38 |
| 6.50 | 0.21 | 0.24 |
| 6.60 | 0.12 | 0.11 |
| 6.70 | 0.07 | 0.04 |
| 6.80 | 0.07 | 0.03 |
| 6.90 | 0.10 | 0.07 |
| 7.00 | 0.14 | 0.12 |
| 7.10 | 0.18 | 0.22 |
| 7.20 | 0.19 | 0.33 |
| 7.30 | 0.15 | 0.41 |
| 7.40 | 0.04 | 0.37 |
| 7.50 | −0.12 | 0.22 |
| 7.60 | −0.27 | 0.00 |
| 7.70 | −0.35 | −0.19 |
| 7.80 | −0.33 | −0.30 |
| 7.90 | −0.26 | −0.34 |
| 8.00 | −0.20 | −0.34 |

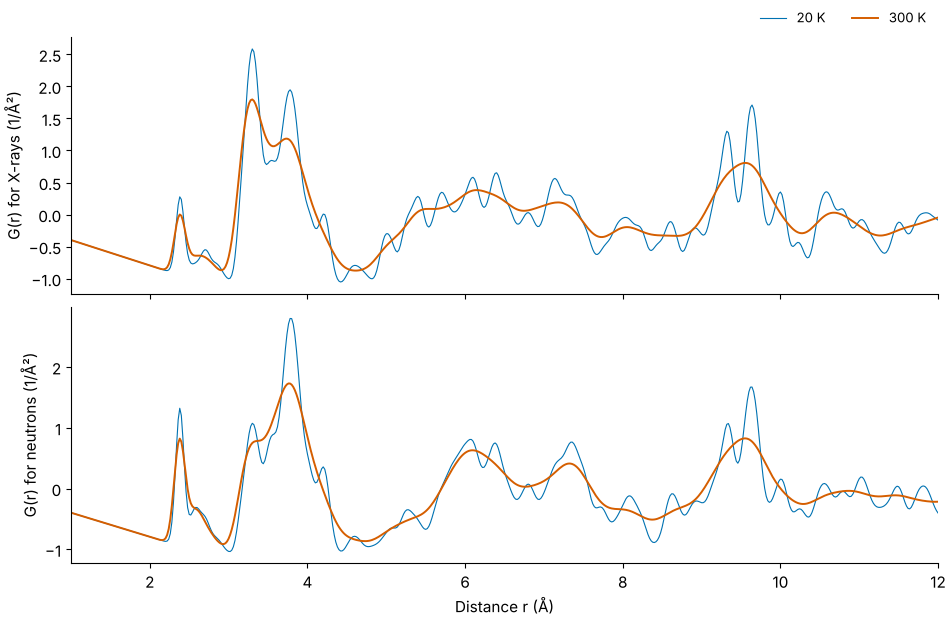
The reduced pair distribution function of S40 at 20 and 300 K, weighted for X-rays and for neutrons. The peaks' widths come from harmonic vibration alone, with no instrument's blur.

#### Kinetic energies and isotopes

An atom's kinetic energy K is half of its share of every mode's energy, and its mean force constant is its mass times its mean square angular frequency. K exceeds the classical 3kT/2 by an amount that, when hot, goes as the force constant over the mass, so among one element's sites the stiffest draws the heavy isotopes most. Modes too soft to count elsewhere are given their classical energy here. For a nominal isotope one unit heavier than the element's mean mass m, whether or not it has one, ln β = (K/kT − 3/2)/(m + 1), to first order in the mass. For the first site below at 300 K that is (42.904/25.852 − 1.5)/(24.30 + 1) = 6.31×10⁻³. Between two phases at equilibrium the difference of their 1000 ln β is the vibrational part of the fractionation, per thousand. In the heaviest elements the nucleus's size matters more.

| Element | Atoms | Nearest neighbour (Å) | K at 20 K (meV) | K at 300 K | K at 600 K | Force constant (N/m) | 1000 ln β at 300 K | At 600 K |
| --- | --- | --- | --- | --- | --- | --- | --- | --- |
| Mg | 1 | 2.560 | 21.320 | 42.904 | 79.658 | 82 | 6.31 | 1.61 |
| Fe | 1 | 2.333 | 18.959 | 42.558 | 79.487 | 172 | 2.57 | 0.66 |
| Zn | 1 | 2.376 | 14.525 | 41.007 | 78.686 | 118 | 1.30 | 0.33 |
| Br | 1 | 3.164 | 9.043 | 39.547 | 77.942 | 49 | 0.37 | 0.09 |
| Br | 1 | 2.725 | 8.492 | 39.476 | 77.907 | 44 | 0.33 | 0.08 |
| Br | 1 | 2.376 | 10.379 | 39.932 | 78.139 | 74 | 0.55 | 0.14 |
| Br | 1 | 2.401 | 9.348 | 39.766 | 78.055 | 63 | 0.47 | 0.12 |
| Br | 1 | 2.397 | 9.227 | 39.720 | 78.031 | 60 | 0.45 | 0.11 |
| Br | 1 | 2.596 | 9.161 | 39.645 | 77.992 | 55 | 0.41 | 0.10 |
| Br | 1 | 2.395 | 9.581 | 39.781 | 78.062 | 64 | 0.48 | 0.12 |
| Br | 1 | 2.333 | 8.811 | 39.782 | 78.066 | 65 | 0.48 | 0.12 |
| Br | 1 | 2.383 | 10.580 | 40.014 | 78.181 | 80 | 0.59 | 0.15 |
| Br | 1 | 2.560 | 9.086 | 39.641 | 77.991 | 55 | 0.41 | 0.10 |
| Br | 1 | 2.575 | 9.898 | 39.762 | 78.052 | 63 | 0.47 | 0.12 |
| Br | 1 | 3.135 | 9.295 | 39.601 | 77.969 | 52 | 0.39 | 0.10 |
| Br | 1 | 2.588 | 8.464 | 39.524 | 77.932 | 48 | 0.36 | 0.09 |
| Br | 1 | 2.704 | 8.793 | 39.530 | 77.934 | 48 | 0.36 | 0.09 |
| Br | 1 | 3.189 | 8.996 | 39.534 | 77.936 | 48 | 0.36 | 0.09 |
| Br | 1 | 2.380 | 9.942 | 39.923 | 78.135 | 74 | 0.55 | 0.14 |
| Br | 1 | 2.831 | 8.374 | 39.430 | 77.883 | 41 | 0.31 | 0.08 |
| Br | 1 | 2.459 | 10.189 | 39.832 | 78.087 | 67 | 0.50 | 0.13 |
| Ag | 1 | 2.692 | 6.091 | 39.171 | 77.753 | 34 | 0.14 | 0.04 |
| Ba | 1 | 3.218 | 7.294 | 39.284 | 77.810 | 55 | 0.14 | 0.04 |
| Ba | 1 | 3.164 | 7.285 | 39.312 | 77.824 | 58 | 0.15 | 0.04 |
| Ba | 1 | 3.135 | 7.163 | 39.295 | 77.816 | 57 | 0.14 | 0.04 |
| Ba | 1 | 3.226 | 7.875 | 39.379 | 77.858 | 66 | 0.17 | 0.04 |
| Ba | 1 | 3.135 | 7.534 | 39.347 | 77.842 | 62 | 0.16 | 0.04 |

### Limits

As a test, six supercells were drawn from the harmonic phonons' own distribution of displacements, with zero-point motion. This is the rms force that the harmonic constants miss in them, as a share of the whole, at the first of 100, 300 and 600 K where it passes 40%. A large share need not shift an element's mean frequency much.

| T (K) | All atoms of S40 | Mg | Fe | Zn | Br | Ag | Ba |
| --- | --- | --- | --- | --- | --- | --- | --- |
| 300 | 38% | 47% | 33% | 29% | 36% | 56% | 41% |
| 600 | 55% | 61% | 50% | 39% | 53% | 83% | 51% |

The motion is harmonic, so the peaks are symmetric. These values have no error bar of their own. The potential has no spins, so magnetic order, its heat capacity and its coupling to the lattice are left out. In S40 55% of the rms force at 600 K isn't harmonic, so its values at that temperature and above are rough. For Ag in S40 56% of the rms force isn't harmonic at 300 K, so that element's motion is rough from there. No separate long-range electric term is added to the phonons, so the splitting of longitudinal from transverse optical modes is missing at Γ and rough near it.

## Optical properties of Ba5MgZnFeAgBr18 in polymorph S40

It is one ordered structure, in space group P1.

#### Set-up

The cell has 27 atoms, and these vectors in Å, which fix the axes x, y and z and all fractional coordinates: a₁ = (9.3697, -0.0017, 0.0194); a₂ = (0.0922, 9.6356, -0.0133); a₃ = (0.4798, 1.6656, 9.5882). The ground state is that of r²SCAN+rVV10 in VASP, at 600 eV on a 3×3×3 mesh, with 225 valence electrons. A Hubbard U − J of 2.4 eV on the d shell of Fe is added, as calculated in VASP for this composition, chosen within the range tried to match HSE06's moment, and the structure is kept as it was relaxed, without a U and with the relaxation's own spins. The spins are parallel, as in the relaxation, which need not be the lowest order.

```
       N       E                     dE             d eps       ncg     rms          rms(c)
DAV:   1     0.302017942379E+04    0.30202E+04   -0.93925E+04 10260   0.175E+03
DAV:   2     0.248893288472E+03   -0.27713E+04   -0.26760E+04 12675   0.660E+02
DAV:   3    -0.437194546662E+03   -0.68609E+03   -0.66086E+03 15765   0.318E+02
DAV:   4    -0.523239652392E+03   -0.86045E+02   -0.82172E+02 16770   0.145E+02
DAV:   5    -0.531028238952E+03   -0.77886E+01   -0.74055E+01 16455   0.397E+01
DAV:   6    -0.531985099431E+03   -0.95686E+00   -0.92354E+00 16170   0.103E+01    0.229E+01
DAV:   7    -0.468461881108E+03    0.63523E+02   -0.51704E+01 14775   0.882E+01    0.121E+01
DAV:   8    -0.466817557955E+03    0.16443E+01   -0.91968E+00 16185   0.461E+01    0.878E+00
DAV:   9    -0.466491409054E+03    0.32615E+00   -0.21560E+00 15675   0.649E+00    0.787E+00
DAV:  10    -0.466242567501E+03    0.24884E+00   -0.19049E+00 14970   0.157E+01    0.376E+00
DAV:  11    -0.466352878027E+03   -0.11031E+00   -0.84401E-01 16245   0.126E+01    0.245E+00
DAV:  12    -0.466324330980E+03    0.28547E-01   -0.13029E-01 15405   0.485E+00    0.157E+00
DAV:  13    -0.466325078391E+03   -0.74741E-03   -0.30690E-02 15405   0.868E-01    0.982E-01
DAV:  14    -0.466327765391E+03   -0.26870E-02   -0.11608E-02 14895   0.155E+00    0.365E-01
DAV:  15    -0.466328826100E+03   -0.10607E-02   -0.11467E-02 15165   0.715E-01    0.194E-01
DAV:  16    -0.466328604101E+03    0.22200E-03   -0.22581E-03 14040   0.239E-01    0.919E-02
DAV:  17    -0.466328577989E+03    0.26112E-04   -0.41683E-04 15900   0.121E-01    0.701E-02
DAV:  18    -0.466328596477E+03   -0.18488E-04   -0.12409E-04 13470   0.815E-02    0.377E-02
DAV:  19    -0.466328606885E+03   -0.10408E-04   -0.41891E-05 10680   0.366E-02    0.142E-02
DAV:  20    -0.466328607032E+03   -0.14779E-06   -0.92274E-06  8235   0.524E-02
   1 F= -.46632861E+03 E0= -.46632861E+03  d E =-.173419E-64  mag=     5.0002
```

Its density was then held while many empty bands were found on other meshes. ε₂ is the sum of the squared dipoles of all the vertical transitions at each energy, broadened by Gaussians of 0.1 eV, since tetrahedra need too much memory in so large a cell. This treats electrons and holes as independent, so it has no excitons, no local fields and no transitions that need a phonon. These are the optical run's main settings.

```
ENCUT = 600
NBANDS = 360
ISMEAR = 0
SIGMA = 0.1
ISPIN = 2
LDAU = True
LDAUL = -1 2 -1 -1 -1 -1
LDAUU = 0.0 2.4 0.0 0.0 0.0 0.0
METAGGA = R2SCAN
LUSE_VDW = True
BPARAM = 11.95
CPARAM = 0.0093
ICHARG = 11
LOPTICS = True
OMEGAMAX = 120
NEDOS = 12001
CSHIFT = 1e-06
```

#### Convergence

On the 2×2×2 mesh VASP's real part begins with the static tensor:

```
  frequency dependent      REAL DIELECTRIC FUNCTION (independent particle, no local field effects) density-density
     E(ev)        X           Y           Z
    0.000000    3.922394    3.825297    3.925378
```

On the 3×3×3 mesh VASP's real part begins with the static tensor:

```
  frequency dependent      REAL DIELECTRIC FUNCTION (independent particle, no local field effects) density-density
     E(ev)        X           Y           Z
    0.000000    3.916184    3.821522    3.917131
```

| Mesh | Distinct points | Bands | Complete to (eV) | Least direct gap (eV) | ε₁(0) along x | Along y | Along z | Mean |
| --- | --- | --- | --- | --- | --- | --- | --- | --- |
| 2×2×2 | 8 | 360 | 21.73 | 1.180 | 3.922 | 3.825 | 3.925 | 3.890 |
| 3×3×3 | 14 | 360 | 21.77 | 1.190 | 3.916 | 3.821 | 3.916 | 3.884 |

A run is complete up to its top band's lowest level, measured from the valence top. VASP rounds the number of bands up to suit its processors, so two meshes can have unlike numbers. The finer mesh is the one used from here on. As a check, the static limit was also summed directly from the dipoles at the mesh's points, as ε = 1 + (8π e²/V) Σ w r²/ΔE, where r² is the squared dipole as a mean over x, y and z, with e² = 14.400 eV Å, V = 865.76 Å³ and w each point's weight with its spins. That gives 3.884, against 3.885 from VASP. Up to 19 eV, where both runs are complete, this sum is 3.800 on the coarser mesh and 3.794 on the finer. The table shows how this sum and the oscillator strengths build up with the transitions' energy.

| Up to (eV) | ε₁(0) so far | Electrons' worth of strength |
| --- | --- | --- |
| 2 | 1.104 | 0.16 |
| 3 | 1.231 | 0.65 |
| 4 | 1.293 | 1.11 |
| 5 | 1.378 | 2.24 |
| 6 | 1.561 | 5.87 |
| 7 | 1.997 | 17.66 |
| 8 | 2.447 | 33.42 |
| 9 | 2.735 | 46.42 |
| 10 | 2.984 | 60.49 |
| 12 | 3.312 | 84.77 |
| 14 | 3.508 | 105.32 |
| 16 | 3.606 | 119.06 |
| 18 | 3.735 | 142.92 |
| 20 | 3.821 | 162.02 |
| 22 | 3.854 | 171.21 |
| 24 | 3.870 | 176.44 |
| 26 | 3.876 | 178.81 |
| 28 | 3.879 | 180.03 |
| 30 | 3.881 | 180.94 |
| all | 3.884 | 184.93 |

A complete set of bands would give about the cell's 225 electrons, so 40 are missing, all in transitions above 21.77 eV. One electron's strength at the energy ΔE adds (4π e² ħ²/mV)/ΔE² = 1.59 eV²/ΔE² to the static permittivity. So the permittivity here is too low, by at most 40 × 1.59/21.77² = 0.13, and by less as far as those transitions lie higher.

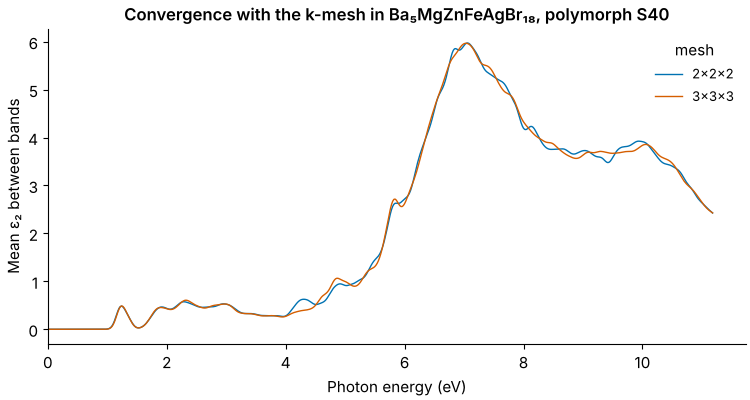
The mean ε₂ of transitions between bands on each k-mesh, as calculated, with no shift and no further smoothing.

#### The gap

The band edges were sought on the finer mesh and in a further run at the held density, at Γ and at the points where the band edges lay without a U. These are VASP's levels in eV round the gap, where the edges and the least direct gap lie.

```
 spin component 1
 k-point     2 :       0.0000   -0.5000   -0.5000
  band No.  band energies     occupation
    114       0.6818      1.00000
    115       1.0961      1.00000
    116       5.4268      0.00000
    117       5.6492      0.00000
 spin component 2
 k-point     3 :       0.0000   -0.5000    0.0000
  band No.  band energies     occupation
    109       0.6557      1.00000
    110       1.0685      1.00000
    111       2.2726      0.00000
    112       2.3148      0.00000
 spin component 2
 k-point     2 :       0.0000   -0.5000   -0.5000
  band No.  band energies     occupation
    109       0.6774      1.00000
    110       1.0933      1.00000
    111       2.2734      0.00000
    112       2.3059      0.00000
```

So r²SCAN+rVV10+U has the valence top at (0, -0.5, -0.5), spin 1 and the conduction bottom at (0, -0.5, 0), spin 2, and its gap is 2.2726 − 1.0961 = 1.177 eV. The least direct gap is 1.180 eV, at (0, -0.5, -0.5), spin 2.

A semilocal functional tends to make gaps too narrow, so the levels were calculated again in the hybrid HSE06, with no U. A gap needs fewer k-points than a spectrum does. It was run at 500 eV on a 2×2×2 mesh, with the points where the band edges lay without a U added at no weight where the mesh lacks them. r²SCAN+U was run first with the same settings and no rVV10, to give the starting orbitals and a gap to compare with.

```
 spin component 1
 k-point     1 :       0.0000    0.0000    0.0000
  band No.  band energies     occupation
    114       0.7140      1.00000
    115       1.0831      1.00000
    116       4.8865      0.00000
    117       5.7753      0.00000
 k-point     2 :       0.5000    0.0000    0.0000
  band No.  band energies     occupation
    114       0.6784      1.00000
    115       1.0685      1.00000
    116       5.3273      0.00000
    117       5.8391      0.00000
 k-point     3 :       0.0000    0.5000    0.0000
  band No.  band energies     occupation
    114       0.6727      1.00000
    115       1.0872      1.00000
    116       5.4561      0.00000
    117       5.6022      0.00000
 k-point     4 :       0.5000    0.5000    0.0000
  band No.  band energies     occupation
    114       0.6548      1.00000
    115       1.0834      1.00000
    116       5.4648      0.00000
    117       5.7868      0.00000
 k-point     5 :       0.0000    0.0000    0.5000
  band No.  band energies     occupation
    114       0.7274      1.00000
    115       1.1019      1.00000
    116       5.3484      0.00000
    117       5.6650      0.00000
 k-point     6 :       0.5000    0.0000    0.5000
  band No.  band energies     occupation
    114       0.7163      1.00000
    115       1.0791      1.00000
    116       5.4668      0.00000
    117       5.7102      0.00000
 k-point     7 :       0.0000    0.5000    0.5000
  band No.  band energies     occupation
    114       0.6948      1.00000
    115       1.1081      1.00000
    116       5.4717      0.00000
    117       5.6976      0.00000
 k-point     8 :       0.5000    0.5000    0.5000
  band No.  band energies     occupation
    114       0.7019      1.00000
    115       1.1053      1.00000
    116       5.5019      0.00000
    117       5.6795      0.00000
 spin component 2
 k-point     1 :       0.0000    0.0000    0.0000
  band No.  band energies     occupation
    109       0.7051      1.00000
    110       1.0722      1.00000
    111       2.2978      0.00000
    112       2.3239      0.00000
 k-point     2 :       0.5000    0.0000    0.0000
  band No.  band energies     occupation
    109       0.6797      1.00000
    110       1.0624      1.00000
    111       2.2866      0.00000
    112       2.3052      0.00000
 k-point     3 :       0.0000    0.5000    0.0000
  band No.  band energies     occupation
    109       0.6690      1.00000
    110       1.0808      1.00000
    111       2.2834      0.00000
    112       2.3247      0.00000
 k-point     4 :       0.5000    0.5000    0.0000
  band No.  band energies     occupation
    109       0.6555      1.00000
    110       1.0676      1.00000
    111       2.2845      0.00000
    112       2.3116      0.00000
 k-point     5 :       0.0000    0.0000    0.5000
  band No.  band energies     occupation
    109       0.7317      1.00000
    110       1.0915      1.00000
    111       2.2972      0.00000
    112       2.3150      0.00000
 k-point     6 :       0.5000    0.0000    0.5000
  band No.  band energies     occupation
    109       0.7058      1.00000
    110       1.0628      1.00000
    111       2.2838      0.00000
    112       2.3032      0.00000
 k-point     7 :       0.0000    0.5000    0.5000
  band No.  band energies     occupation
    109       0.6905      1.00000
    110       1.1052      1.00000
    111       2.2838      0.00000
    112       2.3151      0.00000
 k-point     8 :       0.5000    0.5000    0.5000
  band No.  band energies     occupation
    109       0.7007      1.00000
    110       1.0827      1.00000
    111       2.2823      0.00000
    112       2.3073      0.00000
```

Its gap is 2.2823 − 1.1081 = 1.174 eV, and its least direct gap among these few points 1.179 eV. The hybrid then took these settings and cycles.

```
ENCUT = 500
NBANDS = 135
ISPIN = 2
GGA = PE
LHFCALC = True
HFSCREEN = 0.20787
PRECFOCK = Fast
```

```
       N       E                     dE             d eps       ncg     rms          rms(c)
DAV:   1    -0.120589994912E+03   -0.12059E+03   -0.51672E+00  6975   0.197E+01    0.283E+00
DAV:   2    -0.120642239228E+03   -0.52244E-01   -0.40059E-01  7245   0.370E+00    0.223E+00
DAV:   3    -0.120640502044E+03    0.17372E-02   -0.21534E-02  7965   0.154E+00    0.168E+00
DAV:   4    -0.120638224415E+03    0.22776E-02   -0.87065E-03  7305   0.881E-01    0.125E+00
DAV:   5    -0.120638065763E+03    0.15865E-03   -0.29354E-03  4935   0.446E-01    0.935E-01
DAV:   6    -0.120638315122E+03   -0.24936E-03   -0.22238E-03  4515   0.338E-01    0.702E-01
DAV:   7    -0.120638504300E+03   -0.18918E-03   -0.63113E-04  3870   0.253E-01
   1 F= -.12063850E+03 E0= -.12063850E+03  d E =-.595212E-14  mag=     5.0000
```

These are its levels at every point that was run.

```
 spin component 1
 k-point     1 :       0.0000    0.0000    0.0000
  band No.  band energies     occupation
    114       0.1527      1.00000
    115       0.4915      1.00000
    116       5.0457      0.00000
    117       5.9858      0.00000
 k-point     2 :       0.5000    0.0000    0.0000
  band No.  band energies     occupation
    114       0.0912      1.00000
    115       0.4757      1.00000
    116       5.5954      0.00000
    117       6.0939      0.00000
 k-point     3 :       0.0000    0.5000    0.0000
  band No.  band energies     occupation
    114       0.1240      1.00000
    115       0.4954      1.00000
    116       5.7228      0.00000
    117       5.8565      0.00000
 k-point     4 :       0.5000    0.5000    0.0000
  band No.  band energies     occupation
    114       0.0891      1.00000
    115       0.4924      1.00000
    116       5.7495      0.00000
    117       6.0641      0.00000
 k-point     5 :       0.0000    0.0000    0.5000
  band No.  band energies     occupation
    114       0.1580      1.00000
    115       0.5126      1.00000
    116       5.6081      0.00000
    117       5.8975      0.00000
 k-point     6 :       0.5000    0.0000    0.5000
  band No.  band energies     occupation
    114       0.1403      1.00000
    115       0.4870      1.00000
    116       5.7508      0.00000
    117       5.9415      0.00000
 k-point     7 :       0.0000    0.5000    0.5000
  band No.  band energies     occupation
    114       0.1057      1.00000
    115       0.5207      1.00000
    116       5.7495      0.00000
    117       5.9594      0.00000
 k-point     8 :       0.5000    0.5000    0.5000
  band No.  band energies     occupation
    114       0.1343      1.00000
    115       0.5201      1.00000
    116       5.7708      0.00000
    117       5.9563      0.00000
 spin component 2
 k-point     1 :       0.0000    0.0000    0.0000
  band No.  band energies     occupation
    109       0.1408      1.00000
    110       0.4857      1.00000
    111       2.5168      0.00000
    112       2.5569      0.00000
 k-point     2 :       0.5000    0.0000    0.0000
  band No.  band energies     occupation
    109       0.1029      1.00000
    110       0.4729      1.00000
    111       2.5132      0.00000
    112       2.5524      0.00000
 k-point     3 :       0.0000    0.5000    0.0000
  band No.  band energies     occupation
    109       0.1337      1.00000
    110       0.4917      1.00000
    111       2.5067      0.00000
    112       2.5489      0.00000
 k-point     4 :       0.5000    0.5000    0.0000
  band No.  band energies     occupation
    109       0.0980      1.00000
    110       0.4803      1.00000
    111       2.5106      0.00000
    112       2.5506      0.00000
 k-point     5 :       0.0000    0.0000    0.5000
  band No.  band energies     occupation
    109       0.1616      1.00000
    110       0.5051      1.00000
    111       2.5169      0.00000
    112       2.5579      0.00000
 k-point     6 :       0.5000    0.0000    0.5000
  band No.  band energies     occupation
    109       0.1394      1.00000
    110       0.4706      1.00000
    111       2.5102      0.00000
    112       2.5536      0.00000
 k-point     7 :       0.0000    0.5000    0.5000
  band No.  band energies     occupation
    109       0.1026      1.00000
    110       0.5222      1.00000
    111       2.5091      0.00000
    112       2.5509      0.00000
 k-point     8 :       0.5000    0.5000    0.5000
  band No.  band energies     occupation
    109       0.1429      1.00000
    110       0.4979      1.00000
    111       2.5080      0.00000
    112       2.5509      0.00000
```

The valence top lies at (0, 0.5, 0.5) in spin 2 and the conduction bottom at (0, 0.5, 0) in spin 2, so the gap is 2.5067 − 0.5222 = 1.984 eV. Among these points the least direct gap is 1.987 eV, at (0, 0.5, 0.5). At the same settings the hybrid thus changes the gap by +0.810 eV. Those settings, with no rVV10, a lower cutoff and fewer points, take the gap from r²SCAN+rVV10+U's 1.177 to 1.174 eV, which no error bar here covers. Against the gap of the spectrum's own bands, HSE06's lies 1.9845 − 1.1765 = 0.8080 eV higher. Moving all their empty levels up by that puts their least direct gap at 1.180 + 0.808 = 1.99 eV.

These are the gaps within each spin, from the levels of those two runs.

| Spin | r²SCAN+U (eV) | HSE06 (eV) | Change |
| --- | --- | --- | --- |
| 1 | 3.778 | 4.525 | +0.747 |
| 2 | 1.177 | 1.984 | +0.807 |

For an error bar both were run again on a 1×1×1 mesh. First r²SCAN+U, then HSE06:

```
 spin component 1
 k-point     2 :       0.0000   -0.5000   -0.5000
  band No.  band energies     occupation
    114       0.6906      1.00000
    115       1.1073      1.00000
    116       5.4775      0.00000
    117       5.6959      0.00000
 spin component 2
 k-point     2 :       0.0000   -0.5000   -0.5000
  band No.  band energies     occupation
    109       0.6869      1.00000
    110       1.1056      1.00000
    111       2.3083      0.00000
    112       2.3606      0.00000
```

```
 spin component 2
 k-point     2 :       0.0000   -0.5000   -0.5000
  band No.  band energies     occupation
    109       0.1042      1.00000
    110       0.5296      1.00000
    111       2.5379      0.00000
    112       2.5905      0.00000
 spin component 2
 k-point     3 :       0.0000   -0.5000    0.0000
  band No.  band energies     occupation
    109       0.1266      1.00000
    110       0.4833      1.00000
    111       2.5377      0.00000
    112       2.5895      0.00000
```

Here the gaps are 2.3083 − 1.1073 = 1.201 eV and 2.5377 − 0.5296 = 2.008 eV, so the hybrid's change is +0.807 eV. HSE06's gaps on the two meshes differ by |1.9845 − 2.0081| = 0.0236 eV.

Heavy atoms' orbitals make up part of the band edges, so r²SCAN+U was also run with spinors and spin–orbit coupling, self-consistently on a 2×2×2 mesh with the points where the band edges lay without a U added, and with the spins along z. Without the coupling it gave edges that are already printed above. These are the edges with it, where each level holds one electron.

```
 k-point     7 :       0.0000    0.5000    0.5000
  band No.  band energies     occupation
    222       0.7235      1.00000
    223       0.7280      1.00000
    224       1.1255      1.00000
    225       1.1280      1.00000
    226       2.2880      0.00000
    227       2.3158      0.00000
    228       2.3889      0.00000
    229       2.4174      0.00000
 k-point     6 :       0.5000    0.0000    0.5000
  band No.  band energies     occupation
    222       0.7394      1.00000
    223       0.7490      1.00000
    224       1.0841      1.00000
    225       1.0992      1.00000
    226       2.2842      0.00000
    227       2.3139      0.00000
    228       2.3829      0.00000
    229       2.4308      0.00000
```

The gap goes from 2.2823 − 1.1081 = 1.174 eV to 2.2842 − 1.1280 = 1.156 eV, a change of -0.018 eV. Added to HSE06's gap, that gives 1.97 eV. The spectrum below leaves the coupling out.

#### Which transitions are allowed

A transition's oscillator strength along an axis is f = ΔE |r|² / (ħ²/2m), with r the dipole between its two states, read from VASP's file WAVEDER. It is added up over degenerate levels, for one spin. ħ²/2m is 3.810 eV Å². Here and below, physical constants are CODATA's. V1 is the highest filled band and C1 the lowest empty one. Here a transition counts as allowed if f reaches 0.05 along some axis, as forbidden if it stays under 0.001, and as weak in between. These are the lowest at the points of the further run, among those from at most the 11 highest filled bands to at most the 7 lowest empty ones, with r²SCAN+rVV10+U's own energies.

At (0, 0.333, 0.333):

| ΔE (eV) | Spin | From | To | r² along x, y, z (Å²) | f along x | f along y | f along z | Kind |
| --- | --- | --- | --- | --- | --- | --- | --- | --- |
| 1.191 | 2 | V1 (Br p 52% and Ag d 45%) | C1 (Fe d 88% and Br p 10%) | 0.0959, 0.0523, 0.0679 | 0.0300 | 0.0163 | 0.0212 | weak |
| 1.220 | 2 | V1 (Br p 52% and Ag d 45%) | C2 (Fe d 86% and Br p 12%) | 0.0772, 0.0641, 0.0792 | 0.0247 | 0.0205 | 0.0254 | weak |
| 1.282 | 2 | V1 (Br p 52% and Ag d 45%) | C3 (Fe d 83% and Br p 15%) | 0.0258, 0.0084, 0.0066 | 0.0087 | 0.0028 | 0.0022 | weak |
| 1.308 | 2 | V1 (Br p 52% and Ag d 45%) | C4 (Fe d 82% and Br p 16%) | 0.0397, 0.0143, 0.0185 | 0.0136 | 0.0049 | 0.0064 | weak |
| 1.363 | 2 | V1 (Br p 52% and Ag d 45%) | C5 (Fe d 80% and Br p 17%) | 0.0066, 0.0026, 0.0192 | 0.0024 | 0.0009 | 0.0069 | weak |
| 1.601 | 2 | V2 (Br p 55% and Ag d 44%) | C1 (Fe d 88% and Br p 10%) | 0.0015, 0.0010, 0.0005 | 0.0006 | 0.0004 | 0.0002 | forbidden |
| 1.630 | 2 | V2 (Br p 55% and Ag d 44%) | C2 (Fe d 86% and Br p 12%) | 0.0062, 0.0005, 0.0129 | 0.0026 | 0.0002 | 0.0055 | weak |
| 1.692 | 2 | V2 (Br p 55% and Ag d 44%) | C3 (Fe d 83% and Br p 15%) | 0.0084, 0.0018, 0.0021 | 0.0037 | 0.0008 | 0.0009 | weak |
| 1.718 | 2 | V2 (Br p 55% and Ag d 44%) | C4 (Fe d 82% and Br p 16%) | 0.0096, 0.0035, 0.0033 | 0.0043 | 0.0016 | 0.0015 | weak |
| 1.750 | 2 | V3 (Br p 89%) | C1 (Fe d 88% and Br p 10%) | 0.0064, 0.0162, 0.0031 | 0.0029 | 0.0075 | 0.0014 | weak |
| 1.773 | 2 | V2 (Br p 55% and Ag d 44%) | C5 (Fe d 80% and Br p 17%) | 0.0250, 0.0022, 0.0041 | 0.0116 | 0.0010 | 0.0019 | weak |
| 1.780 | 2 | V3 (Br p 89%) | C2 (Fe d 86% and Br p 12%) | 0.0102, 0.0002, 0.0069 | 0.0047 | 0.0001 | 0.0032 | weak |

At (0, -0.5, -0.5):

| ΔE (eV) | Spin | From | To | r² along x, y, z (Å²) | f along x | f along y | f along z | Kind |
| --- | --- | --- | --- | --- | --- | --- | --- | --- |
| 1.180 | 2 | V1 (Br p 53% and Ag d 45%) | C1 (Fe d 88% and Br p 10%) | 0.1234, 0.0457, 0.0439 | 0.0382 | 0.0142 | 0.0136 | weak |
| 1.213 | 2 | V1 (Br p 53% and Ag d 45%) | C2 (Fe d 86% and Br p 12%) | 0.0701, 0.0392, 0.1028 | 0.0223 | 0.0125 | 0.0327 | weak |
| 1.271 | 2 | V1 (Br p 53% and Ag d 45%) | C3 (Fe d 83% and Br p 15%) | 0.0416, 0.0074, 0.0059 | 0.0139 | 0.0024 | 0.0020 | weak |
| 1.301 | 2 | V1 (Br p 53% and Ag d 45%) | C4 (Fe d 83% and Br p 15%) | 0.0391, 0.0094, 0.0006 | 0.0134 | 0.0032 | 0.0002 | weak |
| 1.357 | 2 | V1 (Br p 53% and Ag d 45%) | C5 (Fe d 80% and Br p 17%) | 0.0002, 0.0001, 0.0244 | 0.0001 | 0.0001 | 0.0087 | weak |
| 1.596 | 2 | V2 (Br p 54% and Ag d 44%) | C1 (Fe d 88% and Br p 10%) | 0.0006, 0.0010, 0.0009 | 0.0002 | 0.0004 | 0.0004 | forbidden |
| 1.628 | 2 | V2 (Br p 54% and Ag d 44%) | C2 (Fe d 86% and Br p 12%) | 0.0122, 0.0008, 0.0125 | 0.0052 | 0.0003 | 0.0053 | weak |
| 1.687 | 2 | V2 (Br p 54% and Ag d 44%) | C3 (Fe d 83% and Br p 15%) | 0.0031, 0.0000, 0.0002 | 0.0014 | 0.0000 | 0.0001 | weak |
| 1.717 | 2 | V2 (Br p 54% and Ag d 44%) | C4 (Fe d 83% and Br p 15%) | 0.0034, 0.0009, 0.0001 | 0.0015 | 0.0004 | 0.0001 | weak |
| 1.773 | 2 | V2 (Br p 54% and Ag d 44%) | C5 (Fe d 80% and Br p 17%) | 0.0319, 0.0012, 0.0074 | 0.0148 | 0.0006 | 0.0034 | weak |
| 1.773 | 2 | V3 (Br p 90%) | C1 (Fe d 88% and Br p 10%) | 0.0137, 0.0011, 0.0090 | 0.0064 | 0.0005 | 0.0042 | weak |
| 1.806 | 2 | V3 (Br p 90%) | C2 (Fe d 86% and Br p 12%) | 0.0035, 0.0006, 0.0087 | 0.0017 | 0.0003 | 0.0041 | weak |

At (0, -0.5, 0):

| ΔE (eV) | Spin | From | To | r² along x, y, z (Å²) | f along x | f along y | f along z | Kind |
| --- | --- | --- | --- | --- | --- | --- | --- | --- |
| 1.204 | 2 | V1 (Br p 51% and Ag d 46%) | C1 (Fe d 89%) | 0.0994, 0.1009, 0.0594 | 0.0314 | 0.0319 | 0.0188 | weak |
| 1.246 | 2 | V1 (Br p 51% and Ag d 46%) | C2 (Fe d 87% and Br p 11%) | 0.0470, 0.0571, 0.0746 | 0.0154 | 0.0187 | 0.0244 | weak |
| 1.297 | 2 | V1 (Br p 51% and Ag d 46%) | C3 (Fe d 81% and Br p 16%) | 0.0782, 0.0484, 0.0130 | 0.0266 | 0.0165 | 0.0044 | weak |
| 1.320 | 2 | V1 (Br p 51% and Ag d 46%) | C4 (Fe d 83% and Br p 14%) | 0.0102, 0.0175, 0.0017 | 0.0035 | 0.0061 | 0.0006 | weak |
| 1.383 | 2 | V1 (Br p 51% and Ag d 46%) | C5 (Fe d 79% and Br p 18%) | 0.0165, 0.0007, 0.0233 | 0.0060 | 0.0002 | 0.0085 | weak |
| 1.617 | 2 | V2 (Br p 54% and Ag d 45%) | C1 (Fe d 89%) | 0.0004, 0.0100, 0.0200 | 0.0002 | 0.0042 | 0.0085 | weak |
| 1.659 | 2 | V2 (Br p 54% and Ag d 45%) | C2 (Fe d 87% and Br p 11%) | 0.0010, 0.0013, 0.0007 | 0.0004 | 0.0006 | 0.0003 | forbidden |
| 1.674 | 2 | V3 (Br p 87% and Ag d 11%) | C1 (Fe d 89%) | 0.0016, 0.0043, 0.0171 | 0.0007 | 0.0019 | 0.0075 | weak |
| 1.710 | 2 | V2 (Br p 54% and Ag d 45%) | C3 (Fe d 81% and Br p 16%) | 0.0000, 0.0007, 0.0001 | 0.0000 | 0.0003 | 0.0001 | forbidden |
| 1.716 | 2 | V3 (Br p 87% and Ag d 11%) | C2 (Fe d 87% and Br p 11%) | 0.0019, 0.0082, 0.0018 | 0.0008 | 0.0037 | 0.0008 | weak |
| 1.733 | 2 | V2 (Br p 54% and Ag d 45%) | C4 (Fe d 83% and Br p 14%) | 0.0008, 0.0094, 0.0074 | 0.0004 | 0.0043 | 0.0034 | weak |
| 1.767 | 2 | V3 (Br p 87% and Ag d 11%) | C3 (Fe d 81% and Br p 16%) | 0.0003, 0.0313, 0.0091 | 0.0001 | 0.0145 | 0.0042 | weak |

At Γ:

| ΔE (eV) | Spin | From | To | r² along x, y, z (Å²) | f along x | f along y | f along z | Kind |
| --- | --- | --- | --- | --- | --- | --- | --- | --- |
| 1.228 | 2 | V1 (Br p 51% and Ag d 46%) | C1 (Fe d 89% and Br p 10%) | 0.0226, 0.0168, 0.0450 | 0.0073 | 0.0054 | 0.0145 | weak |
| 1.255 | 2 | V1 (Br p 51% and Ag d 46%) | C2 (Fe d 86% and Br p 12%) | 0.0508, 0.0465, 0.0750 | 0.0168 | 0.0153 | 0.0247 | weak |
| 1.315 | 2 | V1 (Br p 51% and Ag d 46%) | C3 (Fe d 85% and Br p 14%) | 0.0139, 0.0008, 0.0060 | 0.0048 | 0.0003 | 0.0021 | weak |
| 1.346 | 2 | V1 (Br p 51% and Ag d 46%) | C4 (Fe d 78% and Br p 19%) | 0.0060, 0.0009, 0.0558 | 0.0021 | 0.0003 | 0.0197 | weak |
| 1.390 | 2 | V1 (Br p 51% and Ag d 46%) | C5 (Fe d 80% and Br p 17%) | 0.0259, 0.0165, 0.0000 | 0.0095 | 0.0060 | 0.0000 | weak |
| 1.595 | 2 | V2 (Br p 57% and Ag d 41%) | C1 (Fe d 89% and Br p 10%) | 0.0071, 0.0006, 0.0009 | 0.0030 | 0.0002 | 0.0004 | weak |
| 1.623 | 2 | V2 (Br p 57% and Ag d 41%) | C2 (Fe d 86% and Br p 12%) | 0.0007, 0.0000, 0.0003 | 0.0003 | 0.0000 | 0.0001 | forbidden |
| 1.683 | 2 | V2 (Br p 57% and Ag d 41%) | C3 (Fe d 85% and Br p 14%) | 0.0038, 0.0004, 0.0005 | 0.0017 | 0.0002 | 0.0002 | weak |
| 1.713 | 2 | V3 (Br p 83% and Ag d 15%) | C1 (Fe d 89% and Br p 10%) | 0.0068, 0.0047, 0.0211 | 0.0031 | 0.0021 | 0.0095 | weak |
| 1.714 | 2 | V2 (Br p 57% and Ag d 41%) | C4 (Fe d 78% and Br p 19%) | 0.0077, 0.0020, 0.0106 | 0.0035 | 0.0009 | 0.0048 | weak |
| 1.740 | 2 | V3 (Br p 83% and Ag d 15%) | C2 (Fe d 86% and Br p 12%) | 0.0001, 0.0297, 0.0010 | 0.0000 | 0.0135 | 0.0004 | weak |
| 1.749 | 2 | V4 (Br p 94%) | C1 (Fe d 89% and Br p 10%) | 0.0124, 0.0034, 0.0031 | 0.0057 | 0.0016 | 0.0014 | weak |

The lowest transition, at (0, -0.5, -0.5), goes from Br p 53% and Ag d 45% to Fe d 88% and Br p 10%. It is weak, with f = 0.038 along x. None of the transitions listed is allowed.

#### The spectrum

These are rows of VASP's imaginary part, every 0.1 eV and then every 0.5, on the 3×3×3 mesh, from just under the gap, before any shift.

```
  frequency dependent IMAGINARY DIELECTRIC FUNCTION (independent particle, no local field effects) density-density
     E(ev)      X         Y         Z
    0.900000    0.000024    0.000015    0.000023
    1.000000    0.004071    0.002757    0.004225
    1.100000    0.105450    0.074331    0.117067
    1.200000    0.445319    0.321149    0.516203
    1.300000    0.432824    0.311208    0.494477
    1.400000    0.178557    0.129583    0.195427
    1.500000    0.036562    0.023029    0.037700
    1.600000    0.066945    0.038966    0.081769
    1.700000    0.168317    0.155635    0.284030
    1.800000    0.265557    0.310754    0.583608
    1.900000    0.288411    0.379945    0.691094
    2.000000    0.275510    0.428148    0.575249
    2.100000    0.338014    0.397039    0.525953
    2.200000    0.487354    0.477246    0.555002
    2.300000    0.619676    0.602399    0.581883
    2.400000    0.584608    0.578583    0.540720
    2.500000    0.528590    0.477341    0.486883
    2.600000    0.540847    0.373309    0.423012
    2.700000    0.619426    0.371400    0.388405
    2.800000    0.673441    0.429851    0.397114
    2.900000    0.638553    0.485670    0.430265
    3.000000    0.649356    0.452065    0.474290
    3.100000    0.596948    0.323462    0.462701
    3.200000    0.470919    0.255572    0.360972
    3.300000    0.424527    0.257185    0.308835
    3.400000    0.417144    0.256191    0.301148
    3.500000    0.380399    0.238167    0.289576
    3.600000    0.333832    0.259803    0.252742
    3.700000    0.332389    0.267000    0.247857
    3.800000    0.339117    0.256186    0.250056
    3.900000    0.310835    0.235678    0.239761
    4.000000    0.294070    0.255221    0.247913
    4.100000    0.376633    0.341347    0.280275
    4.200000    0.365055    0.385527    0.362235
    4.300000    0.353134    0.413082    0.414942
    4.400000    0.467423    0.446794    0.320896
    4.500000    0.569705    0.438115    0.473412
    4.600000    0.664073    0.520352    0.829155
    4.700000    0.855354    0.674122    0.819801
    4.800000    1.219056    0.768412    0.981342
    4.900000    1.330552    0.770005    1.065947
    5.000000    1.211935    0.897033    0.871369
    5.100000    1.047669    0.779249    0.924698
    5.200000    0.896855    0.750313    1.090138
    5.300000    1.031543    0.956069    1.222180
    5.400000    1.341739    1.050077    1.308723
    5.500000    1.453670    1.071615    1.393431
    5.600000    1.765325    1.294359    1.670115
    5.700000    2.370303    2.056607    1.990871
    5.800000    2.585704    2.881345    2.554167
    5.900000    2.518779    2.663357    2.636476
    6.000000    2.626334    2.750505    2.478025
    6.100000    2.954035    3.025740    2.798550
    6.200000    3.269933    3.383705    3.175315
    6.300000    3.735439    3.861736    3.631897
    6.400000    4.258730    4.230010    4.157688
    6.500000    4.773614    4.617371    4.462424
    6.600000    5.189694    4.931447    4.791383
    6.700000    5.445550    5.281028    5.326384
    6.800000    5.691634    5.561296    5.682018
    6.900000    5.714560    5.754214    5.951915
    7.000000    5.919945    5.942210    6.024458
    7.100000    5.893726    5.920032    5.973134
    7.200000    5.630002    5.655430    5.929311
    7.300000    5.398538    5.489924    5.749851
    7.400000    5.274388    5.405917    5.763261
    7.500000    5.239645    5.100858    5.649958
    7.600000    5.040631    4.837742    5.410417
    7.700000    4.940837    4.724972    5.177851
    7.800000    4.867042    4.719309    4.972983
    7.900000    4.569600    4.581535    4.621978
    8.000000    4.310908    4.306756    4.369470
    8.100000    4.181063    4.118351    4.214839
    8.200000    4.119444    4.007051    4.010071
    8.300000    4.097856    3.942471    3.830349
    8.400000    4.051952    3.850290    3.795079
    8.500000    3.945172    3.833719    3.816301
    8.600000    3.739657    3.805249    3.721136
    8.700000    3.611612    3.733937    3.649285
    8.800000    3.597476    3.626791    3.546774
    8.900000    3.579801    3.601720    3.507296
    9.000000    3.676669    3.687294    3.536414
    9.100000    3.681716    3.736628    3.667689
    9.200000    3.706700    3.659192    3.691861
    9.300000    3.748566    3.719645    3.667026
    9.400000    3.688365    3.728950    3.655355
    9.500000    3.675113    3.719511    3.635887
    9.600000    3.711062    3.707399    3.620473
    9.700000    3.792806    3.733080    3.584145
    9.800000    3.714381    3.792706    3.608766
    9.900000    3.663165    3.880342    3.702803
   10.000000    3.779950    3.895226    3.828612
   10.100000    3.774536    3.936399    3.830682
   10.200000    3.730853    3.789631    3.712446
   10.300000    3.638489    3.555168    3.619932
   10.400000    3.557076    3.470478    3.599113
   10.500000    3.468028    3.457425    3.470304
   10.600000    3.242155    3.324816    3.317838
   10.700000    3.023435    3.124294    3.140673
   10.800000    2.870083    3.009228    3.002291
   10.900000    2.706772    2.869914    2.885308
   11.000000    2.526245    2.708650    2.713982
   11.100000    2.388086    2.564563    2.563174
   11.500000    2.078015    2.146046    2.177692
   12.000000    2.011434    2.106468    2.130430
   12.500000    2.127259    2.205616    2.118233
   13.000000    2.135995    2.004465    2.089274
   13.500000    1.956731    1.817093    1.825716
   14.000000    1.595710    1.577046    1.509041
   14.500000    1.276259    1.315485    1.288920
   15.000000    1.123962    1.143243    1.174046
   15.500000    0.947363    0.963769    0.997031
   16.000000    0.910391    0.907115    0.951477
   16.500000    0.952554    0.959763    0.995355
   17.000000    1.788316    1.776532    1.778289
   17.500000    2.652782    2.559640    2.467881
   18.000000    2.270093    2.250878    2.345298
   18.500000    1.797886    1.811957    1.559777
   19.000000    1.016658    1.023225    1.088983
   19.500000    0.797512    0.835915    0.869746
   20.000000    0.709638    0.737055    0.729840
   20.500000    0.638455    0.615579    0.617353
   21.000000    0.564095    0.562267    0.560435
   21.500000    0.464068    0.481238    0.475783
```

Every transition under 30 eV was moved up by the 0.808 eV that brings the gap to HSE06's, with its dipole kept, and ε₁ was found again. That takes the mean static permittivity from 3.88 to 3.58, with principal values from 3.49 to 3.66.

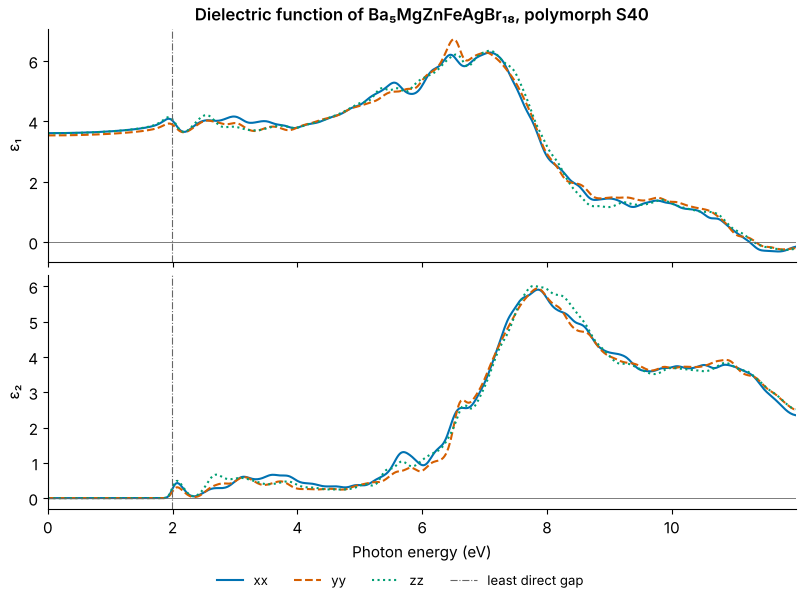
The real (top) and imaginary (bottom) diagonal parts of the dielectric tensor from independent transitions in r²SCAN+rVV10+U, moved up by 0.81 eV to HSE06's gap, smoothed by 0.05 eV.

The table gives the tensor that results, in the axes above, each value as a mean over 0.02 eV. The complex index is n + ik = √ε, the absorption coefficient is α = 4πk/λ, and the reflectance face on is |(√ε − 1)/(√ε + 1)|². In the table n, k and α are those of the mean of the tensor's diagonal, and R is the mean over its three principal polarisations.

| Energy (eV) | ε₁ xx | ε₁ yy | ε₁ zz | ε₁ xy | ε₁ xz | ε₁ yz | ε₂ xx | ε₂ yy | ε₂ zz | ε₂ xy | ε₂ xz | ε₂ yz | n | k | α (1/µm) | R (%) |
| --- | --- | --- | --- | --- | --- | --- | --- | --- | --- | --- | --- | --- | --- | --- | --- | --- |
| 0.0 | 3.61 | 3.53 | 3.60 | 0.08 | 0.01 | 0.01 | 0.00 | 0.00 | 0.00 | 0.00 | 0.00 | 0.00 | 1.892 | 0.000 | 0.00 | 9.5 |
| 0.5 | 3.62 | 3.55 | 3.62 | 0.08 | 0.02 | 0.02 | 0.00 | 0.00 | 0.00 | 0.00 | 0.00 | 0.00 | 1.896 | 0.000 | 0.00 | 9.6 |
| 1.0 | 3.67 | 3.59 | 3.67 | 0.09 | 0.02 | 0.02 | 0.00 | 0.00 | 0.00 | 0.00 | 0.00 | 0.00 | 1.908 | 0.000 | 0.00 | 9.7 |
| 1.1 | 3.68 | 3.60 | 3.68 | 0.09 | 0.03 | 0.02 | 0.00 | 0.00 | 0.00 | 0.00 | 0.00 | 0.00 | 1.912 | 0.000 | 0.00 | 9.8 |
| 1.2 | 3.70 | 3.61 | 3.70 | 0.10 | 0.03 | 0.03 | 0.00 | 0.00 | 0.00 | 0.00 | 0.00 | 0.00 | 1.916 | 0.000 | 0.00 | 9.9 |
| 1.3 | 3.72 | 3.63 | 3.72 | 0.10 | 0.04 | 0.03 | 0.00 | 0.00 | 0.00 | 0.00 | 0.00 | 0.00 | 1.921 | 0.000 | 0.00 | 9.9 |
| 1.4 | 3.74 | 3.65 | 3.74 | 0.11 | 0.04 | 0.04 | 0.00 | 0.00 | 0.00 | 0.00 | 0.00 | 0.00 | 1.927 | 0.000 | 0.00 | 10.0 |
| 1.5 | 3.77 | 3.67 | 3.78 | 0.12 | 0.05 | 0.04 | 0.00 | 0.00 | 0.00 | 0.00 | 0.00 | 0.00 | 1.934 | 0.000 | 0.00 | 10.1 |
| 1.6 | 3.80 | 3.70 | 3.81 | 0.13 | 0.07 | 0.06 | 0.00 | 0.00 | 0.00 | 0.00 | 0.00 | 0.00 | 1.942 | 0.000 | 0.00 | 10.3 |
| 1.7 | 3.85 | 3.74 | 3.87 | 0.15 | 0.09 | 0.08 | 0.00 | 0.00 | 0.00 | 0.00 | 0.00 | 0.00 | 1.954 | 0.000 | 0.00 | 10.4 |
| 1.8 | 3.93 | 3.80 | 3.96 | 0.20 | 0.15 | 0.12 | 0.00 | 0.00 | 0.00 | 0.00 | 0.00 | 0.00 | 1.974 | 0.000 | 0.00 | 10.7 |
| 1.9 | 4.09 | 3.92 | 4.14 | 0.31 | 0.28 | 0.23 | 0.00 | 0.00 | 0.00 | 0.00 | 0.00 | 0.00 | 2.012 | 0.000 | 0.00 | 11.3 |
| 2.0 | 4.07 | 3.92 | 4.12 | 0.27 | 0.21 | 0.17 | 0.42 | 0.30 | 0.49 | 0.35 | 0.42 | 0.36 | 2.011 | 0.101 | 2.04 | 11.5 |
| 2.1 | 3.71 | 3.67 | 3.71 | -0.05 | -0.19 | -0.17 | 0.45 | 0.32 | 0.51 | 0.37 | 0.41 | 0.35 | 1.926 | 0.111 | 2.36 | 10.5 |
| 2.2 | 3.62 | 3.62 | 3.62 | -0.16 | -0.28 | -0.25 | 0.20 | 0.14 | 0.22 | 0.16 | 0.15 | 0.12 | 1.903 | 0.049 | 1.09 | 9.7 |
| 2.3 | 3.77 | 3.74 | 3.80 | -0.08 | -0.18 | -0.18 | 0.04 | 0.03 | 0.04 | 0.03 | 0.02 | 0.01 | 1.942 | 0.010 | 0.22 | 10.2 |
| 2.4 | 3.94 | 3.89 | 4.04 | -0.01 | -0.11 | -0.13 | 0.06 | 0.03 | 0.07 | 0.01 | 0.00 | -0.01 | 1.989 | 0.014 | 0.34 | 10.9 |
| 2.5 | 4.03 | 4.02 | 4.21 | 0.03 | -0.04 | -0.10 | 0.16 | 0.14 | 0.26 | 0.03 | 0.01 | -0.05 | 2.023 | 0.046 | 1.17 | 11.5 |
| 2.6 | 4.04 | 4.02 | 4.20 | 0.03 | -0.01 | -0.02 | 0.26 | 0.30 | 0.56 | 0.04 | 0.10 | -0.03 | 2.023 | 0.093 | 2.44 | 11.6 |
| 2.7 | 4.01 | 3.98 | 3.94 | 0.04 | -0.12 | -0.03 | 0.29 | 0.37 | 0.70 | 0.03 | 0.13 | 0.05 | 1.997 | 0.113 | 3.11 | 11.2 |
| 2.8 | 4.04 | 3.92 | 3.80 | 0.07 | -0.16 | -0.09 | 0.28 | 0.43 | 0.59 | 0.05 | 0.05 | 0.05 | 1.982 | 0.109 | 3.09 | 11.0 |
| 2.9 | 4.13 | 3.90 | 3.82 | 0.06 | -0.14 | -0.12 | 0.33 | 0.40 | 0.52 | 0.10 | 0.02 | 0.00 | 1.990 | 0.105 | 3.08 | 11.1 |
| 3.0 | 4.18 | 3.96 | 3.83 | 0.02 | -0.13 | -0.10 | 0.47 | 0.46 | 0.55 | 0.12 | 0.01 | -0.06 | 2.001 | 0.124 | 3.78 | 11.3 |
| 3.1 | 4.08 | 3.89 | 3.77 | -0.04 | -0.15 | -0.05 | 0.61 | 0.60 | 0.58 | 0.10 | -0.01 | -0.07 | 1.984 | 0.151 | 4.73 | 11.1 |
| 3.2 | 3.95 | 3.73 | 3.71 | -0.02 | -0.13 | -0.03 | 0.59 | 0.59 | 0.54 | 0.04 | -0.05 | -0.06 | 1.954 | 0.147 | 4.76 | 10.6 |
| 3.3 | 3.95 | 3.67 | 3.70 | 0.01 | -0.09 | -0.01 | 0.53 | 0.48 | 0.49 | 0.05 | -0.06 | -0.04 | 1.947 | 0.129 | 4.30 | 10.5 |
| 3.4 | 4.00 | 3.70 | 3.70 | -0.01 | -0.08 | -0.02 | 0.54 | 0.38 | 0.43 | 0.07 | -0.04 | -0.02 | 1.953 | 0.116 | 3.98 | 10.6 |
| 3.5 | 4.02 | 3.80 | 3.76 | -0.03 | -0.09 | -0.04 | 0.61 | 0.37 | 0.39 | 0.04 | -0.05 | -0.03 | 1.968 | 0.116 | 4.11 | 10.8 |
| 3.6 | 3.94 | 3.83 | 3.82 | -0.02 | -0.07 | -0.03 | 0.67 | 0.42 | 0.40 | 0.02 | -0.08 | -0.05 | 1.970 | 0.126 | 4.61 | 10.8 |
| 3.7 | 3.88 | 3.81 | 3.85 | 0.01 | -0.04 | -0.01 | 0.64 | 0.48 | 0.43 | 0.01 | -0.06 | -0.06 | 1.966 | 0.131 | 4.92 | 10.8 |
| 3.8 | 3.86 | 3.71 | 3.85 | 0.02 | -0.05 | 0.00 | 0.65 | 0.46 | 0.47 | 0.05 | -0.06 | -0.05 | 1.956 | 0.134 | 5.18 | 10.7 |
| 3.9 | 3.78 | 3.70 | 3.78 | -0.02 | -0.03 | 0.01 | 0.61 | 0.33 | 0.47 | 0.05 | -0.08 | -0.04 | 1.942 | 0.121 | 4.79 | 10.4 |
| 4.0 | 3.78 | 3.80 | 3.78 | -0.02 | 0.00 | 0.01 | 0.48 | 0.26 | 0.37 | 0.01 | -0.06 | -0.02 | 1.948 | 0.094 | 3.83 | 10.4 |
| 4.1 | 3.87 | 3.88 | 3.85 | -0.02 | -0.01 | 0.00 | 0.42 | 0.26 | 0.31 | 0.00 | -0.02 | -0.02 | 1.968 | 0.084 | 3.49 | 10.7 |
| 4.2 | 3.92 | 3.93 | 3.93 | -0.01 | -0.02 | 0.00 | 0.42 | 0.26 | 0.30 | -0.02 | -0.02 | -0.02 | 1.983 | 0.082 | 3.50 | 10.9 |
| 4.3 | 3.94 | 3.99 | 3.96 | 0.02 | -0.03 | 0.00 | 0.39 | 0.24 | 0.29 | -0.02 | -0.02 | -0.03 | 1.993 | 0.077 | 3.35 | 11.1 |
| 4.4 | 4.02 | 4.07 | 4.03 | 0.04 | -0.02 | 0.01 | 0.34 | 0.26 | 0.25 | -0.02 | -0.03 | -0.03 | 2.010 | 0.070 | 3.12 | 11.3 |
| 4.5 | 4.11 | 4.11 | 4.12 | 0.06 | -0.01 | 0.01 | 0.33 | 0.27 | 0.25 | 0.01 | -0.02 | -0.03 | 2.029 | 0.069 | 3.15 | 11.6 |
| 4.6 | 4.18 | 4.16 | 4.19 | 0.04 | 0.00 | 0.02 | 0.34 | 0.26 | 0.25 | 0.04 | 0.00 | -0.03 | 2.045 | 0.069 | 3.23 | 11.8 |
| 4.7 | 4.24 | 4.25 | 4.27 | 0.00 | -0.03 | 0.02 | 0.32 | 0.24 | 0.24 | 0.05 | 0.02 | -0.02 | 2.063 | 0.064 | 3.04 | 12.1 |
| 4.8 | 4.37 | 4.37 | 4.38 | -0.04 | -0.05 | 0.03 | 0.30 | 0.26 | 0.25 | 0.01 | 0.02 | -0.03 | 2.092 | 0.064 | 3.10 | 12.5 |
| 4.9 | 4.48 | 4.46 | 4.50 | -0.02 | -0.07 | 0.06 | 0.37 | 0.33 | 0.27 | -0.04 | 0.00 | -0.01 | 2.118 | 0.076 | 3.80 | 12.9 |
| 5.0 | 4.53 | 4.51 | 4.62 | 0.03 | -0.08 | 0.04 | 0.37 | 0.38 | 0.35 | -0.03 | -0.02 | 0.03 | 2.135 | 0.086 | 4.36 | 13.2 |
| 5.1 | 4.69 | 4.58 | 4.63 | 0.00 | -0.07 | 0.01 | 0.35 | 0.41 | 0.42 | -0.01 | -0.05 | 0.04 | 2.155 | 0.091 | 4.72 | 13.5 |
| 5.2 | 4.86 | 4.64 | 4.76 | -0.04 | -0.03 | -0.01 | 0.46 | 0.45 | 0.33 | -0.07 | -0.05 | 0.01 | 2.182 | 0.095 | 5.00 | 13.9 |
| 5.3 | 4.95 | 4.72 | 5.08 | 0.05 | -0.01 | -0.01 | 0.57 | 0.44 | 0.45 | -0.14 | 0.02 | -0.03 | 2.220 | 0.110 | 5.90 | 14.5 |
| 5.4 | 5.08 | 4.89 | 5.10 | 0.11 | -0.10 | 0.05 | 0.65 | 0.50 | 0.81 | -0.08 | 0.04 | -0.05 | 2.246 | 0.146 | 7.97 | 14.9 |
| 5.5 | 5.27 | 4.98 | 5.00 | 0.12 | -0.14 | 0.10 | 0.82 | 0.66 | 0.82 | -0.08 | -0.02 | 0.01 | 2.261 | 0.169 | 9.43 | 15.2 |
| 5.6 | 5.29 | 4.98 | 5.15 | 0.14 | -0.15 | 0.05 | 1.19 | 0.77 | 0.96 | 0.03 | -0.08 | 0.07 | 2.277 | 0.213 | 12.11 | 15.5 |
| 5.7 | 5.02 | 5.03 | 4.97 | -0.05 | -0.09 | 0.05 | 1.33 | 0.76 | 1.07 | -0.01 | -0.13 | 0.01 | 2.250 | 0.235 | 13.58 | 15.3 |
| 5.8 | 4.90 | 5.09 | 5.02 | 0.05 | -0.07 | 0.12 | 1.23 | 0.89 | 0.88 | -0.28 | -0.09 | 0.05 | 2.248 | 0.223 | 13.09 | 15.2 |
| 5.9 | 4.92 | 5.07 | 5.28 | 0.31 | -0.12 | 0.14 | 1.07 | 0.80 | 0.92 | -0.20 | -0.11 | 0.17 | 2.265 | 0.205 | 12.25 | 15.4 |
| 6.0 | 5.16 | 5.36 | 5.42 | 0.34 | -0.09 | -0.01 | 0.90 | 0.74 | 1.08 | -0.06 | -0.17 | 0.31 | 2.314 | 0.196 | 11.93 | 16.0 |
| 6.1 | 5.57 | 5.59 | 5.51 | 0.36 | -0.06 | -0.22 | 1.00 | 0.94 | 1.21 | 0.04 | -0.21 | 0.23 | 2.368 | 0.221 | 13.69 | 16.9 |
| 6.2 | 5.75 | 5.69 | 5.61 | 0.30 | 0.03 | -0.22 | 1.32 | 1.05 | 1.29 | 0.11 | -0.26 | 0.05 | 2.397 | 0.255 | 16.01 | 17.4 |
| 6.3 | 5.86 | 5.93 | 5.82 | 0.30 | 0.14 | -0.14 | 1.45 | 1.07 | 1.38 | 0.11 | -0.19 | 0.03 | 2.437 | 0.267 | 17.04 | 18.0 |
| 6.4 | 6.19 | 6.39 | 6.04 | 0.32 | 0.18 | -0.17 | 1.72 | 1.27 | 1.64 | 0.19 | -0.04 | 0.05 | 2.510 | 0.307 | 19.94 | 19.1 |
| 6.5 | 6.21 | 6.84 | 6.20 | 0.23 | -0.01 | -0.21 | 2.32 | 1.96 | 1.96 | 0.27 | 0.07 | 0.00 | 2.565 | 0.406 | 26.74 | 20.3 |
| 6.6 | 5.88 | 6.41 | 6.23 | 0.20 | -0.08 | -0.25 | 2.58 | 2.85 | 2.50 | 0.22 | -0.14 | -0.11 | 2.539 | 0.521 | 34.82 | 20.6 |
| 6.7 | 5.80 | 5.93 | 5.76 | 0.19 | 0.07 | -0.08 | 2.53 | 2.70 | 2.67 | 0.32 | -0.13 | -0.22 | 2.473 | 0.532 | 36.14 | 19.9 |
| 6.8 | 6.00 | 6.13 | 5.93 | 0.05 | 0.05 | -0.01 | 2.61 | 2.73 | 2.47 | 0.29 | -0.09 | -0.13 | 2.508 | 0.519 | 35.80 | 20.2 |
| 6.9 | 6.16 | 6.22 | 6.20 | 0.11 | 0.06 | 0.01 | 2.92 | 3.01 | 2.77 | 0.17 | -0.08 | -0.09 | 2.552 | 0.569 | 39.77 | 21.1 |
| 7.0 | 6.24 | 6.30 | 6.31 | 0.19 | 0.03 | -0.02 | 3.25 | 3.35 | 3.14 | 0.26 | -0.06 | -0.06 | 2.584 | 0.629 | 44.60 | 21.9 |
| 7.1 | 6.30 | 6.24 | 6.36 | 0.10 | 0.01 | 0.01 | 3.70 | 3.82 | 3.59 | 0.35 | -0.12 | -0.09 | 2.608 | 0.710 | 51.10 | 22.9 |
| 7.2 | 6.20 | 6.07 | 6.23 | 0.05 | 0.11 | 0.05 | 4.20 | 4.20 | 4.12 | 0.28 | -0.16 | 0.00 | 2.609 | 0.800 | 58.36 | 23.6 |
| 7.3 | 6.01 | 5.86 | 5.96 | 0.11 | 0.19 | -0.08 | 4.73 | 4.59 | 4.45 | 0.32 | -0.07 | 0.07 | 2.593 | 0.885 | 65.46 | 24.2 |
| 7.4 | 5.55 | 5.59 | 5.85 | 0.06 | 0.17 | -0.14 | 5.18 | 4.91 | 4.76 | 0.39 | 0.05 | -0.09 | 2.567 | 0.963 | 72.26 | 24.8 |
| 7.5 | 5.17 | 5.29 | 5.62 | 0.00 | 0.05 | -0.04 | 5.41 | 5.25 | 5.28 | 0.45 | 0.15 | -0.10 | 2.540 | 1.046 | 79.49 | 25.4 |
| 7.6 | 4.68 | 4.89 | 5.13 | -0.13 | -0.16 | -0.07 | 5.69 | 5.54 | 5.66 | 0.48 | 0.07 | -0.07 | 2.486 | 1.132 | 87.20 | 26.0 |
| 7.7 | 4.25 | 4.46 | 4.65 | -0.29 | -0.18 | -0.10 | 5.71 | 5.75 | 5.94 | 0.42 | -0.16 | -0.14 | 2.425 | 1.196 | 93.32 | 26.3 |
| 7.8 | 3.87 | 3.97 | 4.02 | -0.34 | -0.04 | -0.03 | 5.89 | 5.93 | 6.03 | 0.26 | -0.29 | -0.24 | 2.355 | 1.263 | 99.87 | 26.7 |
| 7.9 | 3.28 | 3.35 | 3.61 | -0.25 | 0.14 | 0.09 | 5.91 | 5.94 | 5.97 | 0.16 | -0.33 | -0.22 | 2.265 | 1.311 | 104.96 | 26.8 |
| 8.0 | 2.80 | 2.89 | 3.16 | -0.26 | 0.33 | 0.15 | 5.66 | 5.68 | 5.95 | 0.23 | -0.19 | -0.13 | 2.171 | 1.327 | 107.61 | 26.6 |
| 8.1 | 2.61 | 2.66 | 2.84 | -0.35 | 0.29 | 0.10 | 5.40 | 5.49 | 5.76 | 0.11 | 0.01 | -0.09 | 2.106 | 1.317 | 108.11 | 26.1 |
| 8.2 | 2.45 | 2.37 | 2.57 | -0.22 | 0.18 | 0.13 | 5.29 | 5.42 | 5.77 | 0.03 | 0.02 | -0.13 | 2.059 | 1.333 | 110.82 | 26.1 |
| 8.3 | 2.23 | 2.03 | 2.14 | -0.21 | 0.21 | 0.22 | 5.25 | 5.13 | 5.67 | 0.13 | -0.02 | -0.12 | 1.986 | 1.346 | 113.26 | 26.0 |
| 8.4 | 1.98 | 1.96 | 1.82 | -0.31 | 0.26 | 0.30 | 5.05 | 4.85 | 5.43 | 0.07 | 0.05 | 0.00 | 1.921 | 1.330 | 113.27 | 25.5 |
| 8.5 | 1.90 | 1.93 | 1.59 | -0.28 | 0.22 | 0.25 | 4.93 | 4.72 | 5.19 | -0.01 | 0.16 | 0.16 | 1.881 | 1.315 | 113.32 | 25.1 |
| 8.6 | 1.64 | 1.83 | 1.37 | -0.24 | 0.12 | 0.15 | 4.89 | 4.72 | 5.00 | -0.03 | 0.19 | 0.24 | 1.837 | 1.325 | 115.52 | 25.1 |
| 8.7 | 1.40 | 1.56 | 1.17 | -0.25 | 0.06 | 0.00 | 4.61 | 4.61 | 4.66 | -0.06 | 0.18 | 0.26 | 1.762 | 1.313 | 115.77 | 24.7 |
| 8.8 | 1.39 | 1.44 | 1.20 | -0.19 | -0.01 | -0.09 | 4.33 | 4.33 | 4.38 | -0.12 | 0.16 | 0.18 | 1.716 | 1.265 | 112.87 | 23.6 |
| 8.9 | 1.43 | 1.45 | 1.17 | -0.16 | -0.03 | -0.12 | 4.19 | 4.13 | 4.23 | -0.07 | 0.07 | 0.11 | 1.695 | 1.234 | 111.32 | 22.9 |
| 9.0 | 1.44 | 1.48 | 1.15 | -0.21 | 0.03 | -0.11 | 4.12 | 4.01 | 4.02 | -0.14 | 0.04 | 0.05 | 1.678 | 1.207 | 110.11 | 22.3 |
| 9.1 | 1.42 | 1.47 | 1.21 | -0.09 | 0.07 | -0.12 | 4.10 | 3.95 | 3.84 | -0.21 | 0.07 | 0.03 | 1.667 | 1.189 | 109.63 | 21.8 |
| 9.2 | 1.32 | 1.47 | 1.33 | -0.02 | 0.07 | -0.10 | 4.06 | 3.86 | 3.79 | -0.18 | 0.12 | -0.02 | 1.660 | 1.175 | 109.57 | 21.5 |
| 9.3 | 1.19 | 1.48 | 1.29 | 0.03 | 0.00 | -0.07 | 3.96 | 3.83 | 3.82 | -0.17 | 0.15 | -0.04 | 1.646 | 1.177 | 110.91 | 21.5 |
| 9.4 | 1.15 | 1.43 | 1.24 | 0.10 | -0.03 | -0.04 | 3.75 | 3.81 | 3.73 | -0.13 | 0.11 | -0.04 | 1.619 | 1.162 | 110.74 | 21.1 |
| 9.5 | 1.24 | 1.37 | 1.22 | 0.13 | -0.02 | -0.05 | 3.61 | 3.74 | 3.65 | -0.02 | 0.11 | -0.04 | 1.607 | 1.141 | 109.87 | 20.6 |
| 9.6 | 1.31 | 1.38 | 1.25 | 0.07 | -0.07 | -0.02 | 3.60 | 3.64 | 3.55 | 0.04 | 0.14 | -0.06 | 1.603 | 1.122 | 109.16 | 20.2 |
| 9.7 | 1.36 | 1.45 | 1.31 | 0.06 | -0.12 | -0.01 | 3.58 | 3.61 | 3.51 | 0.05 | 0.08 | -0.02 | 1.612 | 1.106 | 108.75 | 19.9 |
| 9.8 | 1.38 | 1.48 | 1.40 | 0.02 | -0.13 | -0.05 | 3.67 | 3.68 | 3.53 | 0.08 | 0.04 | -0.02 | 1.630 | 1.112 | 110.43 | 20.0 |
| 9.9 | 1.30 | 1.37 | 1.39 | -0.02 | -0.13 | -0.06 | 3.69 | 3.74 | 3.66 | 0.07 | -0.01 | -0.06 | 1.626 | 1.136 | 113.99 | 20.6 |
| 10.0 | 1.29 | 1.33 | 1.27 | -0.04 | -0.10 | -0.03 | 3.70 | 3.66 | 3.69 | 0.03 | -0.07 | -0.09 | 1.613 | 1.143 | 115.81 | 20.7 |
| 10.1 | 1.18 | 1.32 | 1.20 | 0.01 | -0.04 | 0.03 | 3.75 | 3.71 | 3.67 | 0.03 | -0.08 | -0.09 | 1.603 | 1.157 | 118.45 | 21.0 |
| 10.2 | 1.10 | 1.24 | 1.13 | -0.03 | -0.02 | 0.05 | 3.69 | 3.73 | 3.66 | 0.07 | -0.07 | -0.04 | 1.585 | 1.164 | 120.35 | 21.1 |
| 10.3 | 1.09 | 1.18 | 1.08 | -0.07 | 0.00 | 0.03 | 3.67 | 3.72 | 3.63 | 0.02 | -0.08 | -0.02 | 1.574 | 1.166 | 121.77 | 21.2 |
| 10.4 | 1.06 | 1.13 | 1.03 | -0.02 | 0.06 | 0.01 | 3.71 | 3.71 | 3.62 | -0.03 | -0.07 | -0.03 | 1.567 | 1.175 | 123.82 | 21.4 |
| 10.5 | 0.96 | 1.09 | 1.00 | 0.05 | 0.06 | 0.02 | 3.78 | 3.73 | 3.59 | -0.01 | 0.01 | -0.04 | 1.558 | 1.188 | 126.41 | 21.7 |
| 10.6 | 0.78 | 1.05 | 1.00 | 0.07 | 0.02 | 0.04 | 3.73 | 3.79 | 3.61 | 0.04 | 0.03 | -0.04 | 1.545 | 1.201 | 129.00 | 22.0 |
| 10.7 | 0.79 | 0.92 | 0.97 | 0.06 | -0.01 | 0.04 | 3.66 | 3.88 | 3.70 | 0.11 | 0.03 | -0.02 | 1.540 | 1.216 | 131.86 | 22.3 |
| 10.8 | 0.72 | 0.75 | 0.84 | 0.01 | -0.06 | 0.05 | 3.77 | 3.90 | 3.82 | 0.14 | -0.02 | 0.00 | 1.529 | 1.252 | 137.10 | 23.2 |
| 10.9 | 0.52 | 0.54 | 0.58 | -0.03 | -0.01 | 0.00 | 3.78 | 3.93 | 3.83 | 0.15 | -0.10 | 0.02 | 1.489 | 1.292 | 142.68 | 24.2 |
| 11.0 | 0.37 | 0.27 | 0.41 | -0.10 | 0.07 | -0.01 | 3.73 | 3.80 | 3.72 | 0.15 | -0.08 | -0.02 | 1.434 | 1.307 | 145.75 | 24.8 |
| 11.1 | 0.21 | 0.18 | 0.32 | -0.14 | 0.09 | 0.00 | 3.65 | 3.57 | 3.63 | 0.09 | -0.04 | -0.03 | 1.390 | 1.301 | 146.42 | 24.9 |
| 11.2 | 0.08 | 0.17 | 0.19 | -0.13 | 0.12 | 0.01 | 3.57 | 3.48 | 3.61 | 0.04 | -0.01 | -0.03 | 1.361 | 1.306 | 148.23 | 25.2 |
| 11.3 | -0.10 | 0.08 | 0.00 | -0.12 | 0.11 | 0.02 | 3.48 | 3.46 | 3.48 | 0.02 | 0.05 | -0.04 | 1.317 | 1.319 | 151.12 | 25.9 |
| 11.4 | -0.27 | -0.10 | -0.10 | -0.08 | 0.08 | 0.04 | 3.26 | 3.34 | 3.33 | -0.02 | 0.06 | -0.05 | 1.256 | 1.317 | 152.14 | 26.4 |
| 11.5 | -0.29 | -0.16 | -0.18 | -0.04 | 0.07 | 0.07 | 3.03 | 3.13 | 3.15 | 0.01 | 0.09 | -0.02 | 1.205 | 1.289 | 150.22 | 26.1 |
| 11.6 | -0.30 | -0.17 | -0.19 | -0.05 | 0.03 | 0.05 | 2.88 | 3.02 | 3.01 | 0.04 | 0.10 | 0.01 | 1.175 | 1.264 | 148.63 | 25.8 |
| 11.7 | -0.32 | -0.24 | -0.24 | -0.05 | 0.01 | 0.04 | 2.72 | 2.89 | 2.90 | 0.04 | 0.09 | 0.02 | 1.136 | 1.248 | 148.01 | 25.8 |
| 11.8 | -0.30 | -0.25 | -0.28 | -0.07 | -0.01 | 0.02 | 2.54 | 2.72 | 2.73 | 0.05 | 0.08 | 0.02 | 1.096 | 1.215 | 145.26 | 25.3 |
| 11.9 | -0.21 | -0.23 | -0.25 | -0.08 | -0.01 | 0.00 | 2.39 | 2.57 | 2.57 | 0.04 | 0.09 | -0.01 | 1.072 | 1.173 | 141.47 | 24.4 |
| 12.0 | -0.13 | -0.19 | -0.23 | -0.08 | -0.05 | 0.04 | 2.33 | 2.46 | 2.46 | 0.04 | 0.09 | -0.01 | 1.058 | 1.142 | 138.84 | 23.6 |
| 12.5 | 0.17 | 0.12 | 0.13 | -0.11 | -0.11 | -0.02 | 2.02 | 2.19 | 2.09 | 0.02 | 0.02 | -0.01 | 1.060 | 0.991 | 125.56 | 18.9 |
| 13.0 | 0.38 | 0.24 | 0.24 | -0.07 | -0.03 | -0.01 | 2.10 | 2.19 | 2.08 | -0.05 | -0.04 | -0.02 | 1.102 | 0.963 | 126.92 | 17.6 |
| 13.5 | 0.31 | 0.06 | 0.18 | -0.06 | 0.03 | 0.06 | 2.17 | 2.11 | 2.11 | -0.04 | -0.02 | -0.03 | 1.077 | 0.988 | 135.18 | 18.6 |
| 14.0 | 0.00 | 0.03 | -0.02 | -0.10 | 0.03 | 0.05 | 2.02 | 1.94 | 2.00 | -0.02 | 0.02 | 0.00 | 0.998 | 0.996 | 141.39 | 20.0 |
| 14.5 | -0.19 | -0.07 | -0.13 | -0.01 | 0.03 | 0.01 | 1.79 | 1.77 | 1.70 | -0.06 | 0.01 | 0.02 | 0.901 | 0.971 | 142.71 | 20.9 |
| 15.0 | -0.15 | -0.03 | -0.05 | 0.02 | -0.02 | -0.04 | 1.49 | 1.46 | 1.38 | -0.02 | 0.04 | 0.00 | 0.826 | 0.873 | 132.68 | 19.3 |
| 15.5 | 0.03 | 0.03 | 0.09 | -0.04 | 0.00 | 0.01 | 1.18 | 1.27 | 1.23 | -0.03 | 0.01 | -0.02 | 0.800 | 0.768 | 120.66 | 16.5 |
| 16.0 | 0.17 | 0.17 | 0.19 | -0.03 | -0.01 | 0.00 | 1.01 | 1.02 | 1.09 | -0.03 | 0.03 | -0.01 | 0.784 | 0.662 | 107.38 | 13.4 |
| 16.5 | 0.43 | 0.42 | 0.41 | -0.02 | -0.02 | 0.01 | 0.90 | 0.95 | 0.96 | -0.03 | 0.00 | 0.00 | 0.850 | 0.550 | 92.00 | 8.7 |
| 17.0 | 0.72 | 0.69 | 0.68 | -0.03 | -0.03 | 0.01 | 0.92 | 0.92 | 0.94 | -0.02 | 0.00 | 0.02 | 0.964 | 0.481 | 82.96 | 5.7 |
| 17.5 | 1.30 | 1.28 | 1.25 | -0.03 | -0.05 | -0.01 | 1.24 | 1.08 | 1.18 | -0.01 | -0.03 | -0.01 | 1.226 | 0.476 | 84.38 | 5.4 |
| 18.0 | 1.13 | 1.20 | 1.00 | -0.10 | 0.05 | -0.01 | 2.12 | 2.04 | 2.11 | -0.02 | -0.09 | -0.05 | 1.319 | 0.792 | 144.55 | 12.2 |
| 18.5 | 0.16 | 0.26 | 0.22 | 0.04 | 0.09 | -0.03 | 2.51 | 2.72 | 2.48 | -0.12 | 0.05 | 0.01 | 1.182 | 1.088 | 204.01 | 20.5 |
| 19.0 | -0.45 | -0.48 | -0.60 | 0.10 | 0.01 | 0.01 | 2.09 | 2.05 | 2.16 | -0.05 | -0.07 | -0.02 | 0.909 | 1.156 | 222.62 | 27.0 |
| 19.5 | -0.90 | -0.95 | -0.66 | 0.10 | 0.06 | 0.00 | 1.46 | 1.43 | 1.40 | 0.06 | 0.00 | 0.03 | 0.641 | 1.116 | 220.66 | 34.9 |
| 20.0 | -0.64 | -0.56 | -0.58 | -0.01 | -0.01 | -0.01 | 0.86 | 0.89 | 0.94 | 0.03 | 0.04 | -0.02 | 0.490 | 0.913 | 185.05 | 35.9 |
| 20.5 | -0.40 | -0.38 | -0.42 | 0.01 | -0.01 | 0.00 | 0.76 | 0.80 | 0.82 | 0.03 | 0.00 | -0.01 | 0.492 | 0.804 | 167.04 | 31.5 |
| 21.0 | -0.29 | -0.32 | -0.33 | 0.03 | -0.01 | 0.03 | 0.67 | 0.69 | 0.67 | 0.02 | 0.00 | 0.00 | 0.465 | 0.730 | 155.27 | 30.6 |
| 21.5 | -0.24 | -0.23 | -0.23 | 0.00 | 0.00 | 0.00 | 0.60 | 0.59 | 0.58 | 0.02 | 0.00 | 0.01 | 0.446 | 0.659 | 143.60 | 29.3 |
| 22.0 | -0.20 | -0.19 | -0.20 | -0.01 | 0.00 | 0.01 | 0.53 | 0.53 | 0.52 | 0.01 | 0.00 | 0.01 | 0.429 | 0.616 | 137.41 | 29.1 |
| 22.5 | -0.14 | -0.16 | -0.14 | 0.00 | -0.01 | 0.00 | 0.43 | 0.44 | 0.45 | 0.00 | 0.00 | 0.01 | 0.397 | 0.553 | 126.00 | 29.7 |

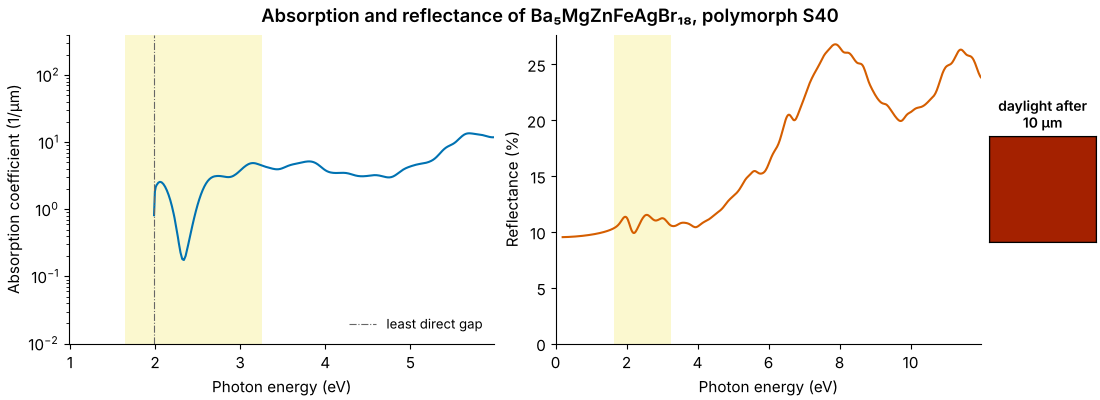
The absorption coefficient of the mean permittivity (left), and the reflectance face on as a mean over polarisations, smoothed by 0.05 eV (middle), moved up by 0.81 eV to HSE06's gap. Yellow marks the visible range. The square is the colour of daylight after 10 µm of the crystal, with no loss to reflection.

Daylight that has passed 10 µm of the crystal has the CIELAB coordinates L* 36, a* 51, b* 59, which is dark red. With no shift it has L* 0, a* 0, b* 0, which is black. Daylight and the eye are the CIE's standards, D65 and the observer of 1931.

These are the most prominent peaks of the mean ε₂ between bands below 12 eV, after smoothing by 0.1 eV. The shares are those of the transitions within 0.25 eV of each, by the shells on which they start and end.

| Energy (eV) | ε₂ | Largest shares |
| --- | --- | --- |
| 3.14 | 0.56 | Br p → Fe d 73% and Br p → Br p 13% |
| 7.84 | 5.89 | Br p → Ba d 44%, Br p → Br p 14% and Br p → Br d 8% |

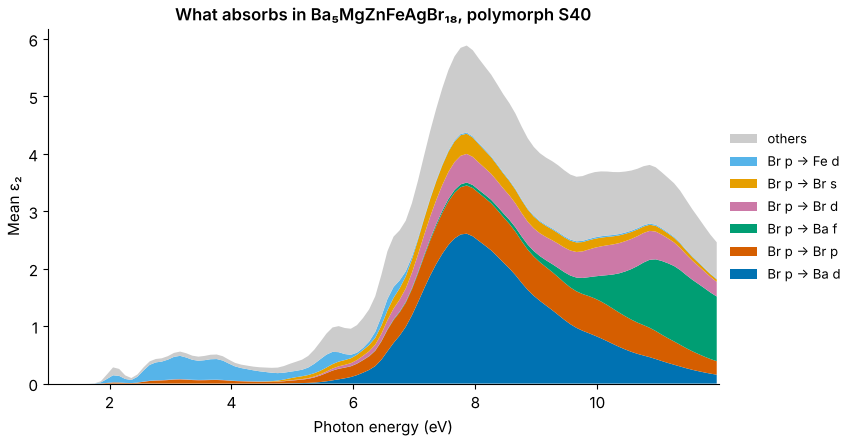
The mean ε₂, moved up by 0.81 eV to HSE06's gap, smoothed by 0.1 eV and split by the shells on which its transitions start and end. The shares are those at the coarser mesh's points, by the states' weights in the atoms' spheres.

#### Energy loss and films

A fast electron loses energy in proportion to −Im(1/ε), which peaks at a plasmon, where ε₁ passes through zero. A peak at which ε₁ stays far from zero comes from transitions between bands, and the main plasmon can lie above the range shown. Local fields, which are left out, move such peaks, and transitions above 30 eV count here only by their static part. The curve is highest near the end of its range, and isn't reliable there, since local fields can damp such a rise strongly and the calculated bands are running out.

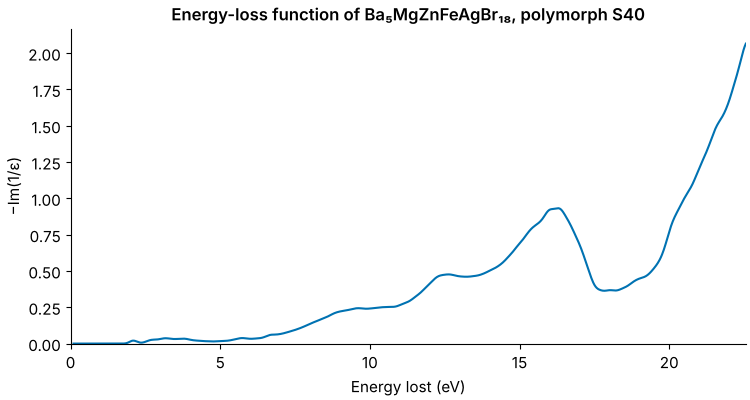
The loss function of the mean permittivity, as fast electrons would see it at small angles, moved up by 0.81 eV to HSE06's gap, smoothed by 0.1 eV.

| Peak (eV) | −Im(1/ε) | ε₁ there | ε₂ there |
| --- | --- | --- | --- |
| 16.28 | 0.93 | 0.28 | 0.98 |

A free-standing film of thickness d passes the share |(1 − r²) e^(iδ) / (1 − r² e^(2iδ))|² of the light, with r = (√ε − 1)/(√ε + 1) and δ = 2π √ε d/λ. The table gives it in %, for the mean permittivity.

| Wavelength (nm) | 50 nm | 200 nm | 1000 nm |
| --- | --- | --- | --- |
| 193 | 21.1 | 0.9 | 0.0 |
| 248 | 70.6 | 28.5 | 1.0 |
| 355 | 56.1 | 35.4 | 1.4 |
| 405 | 53.5 | 36.0 | 1.0 |
| 486 | 59.4 | 50.7 | 12.3 |
| 589 | 64.7 | 47.9 | 7.9 |
| 656 | 72.3 | 80.7 | 92.6 |
| 1064 | 87.8 | 77.6 | 69.5 |
| 1550 | 93.7 | 67.9 | 68.3 |
| 2500 | 97.5 | 76.3 | 68.2 |

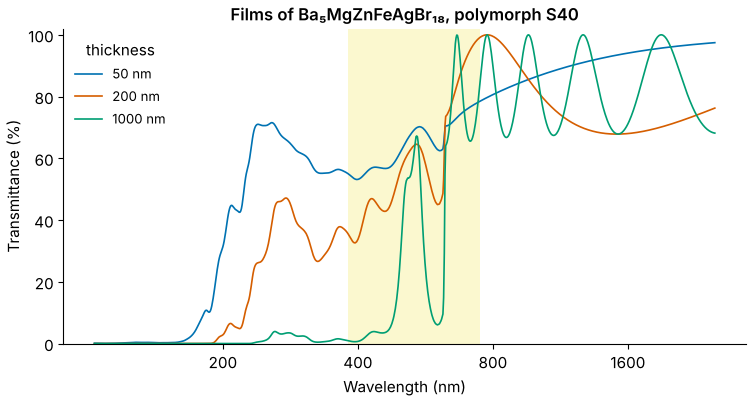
The transmittance of free-standing films of fine grains, with their interference fringes, moved up by 0.81 eV to HSE06's gap. Yellow marks the visible range.

#### Refractive index

Under the gap the principal indices are the roots of the tensor's eigenvalues, and the birefringence is the greatest less the least. The lattice's part, which lowers the index in the infrared, is left out.

| Wavelength (nm) | Least | Middle | Greatest | Mean | Birefringence |
| --- | --- | --- | --- | --- | --- |
| 1064 | 1.883 | 1.917 | 1.942 | 1.914 | 0.059 |
| 1550 | 1.874 | 1.906 | 1.926 | 1.902 | 0.051 |
| 2500 | 1.870 | 1.900 | 1.918 | 1.896 | 0.048 |
| 5000 | 1.868 | 1.897 | 1.915 | 1.893 | 0.047 |

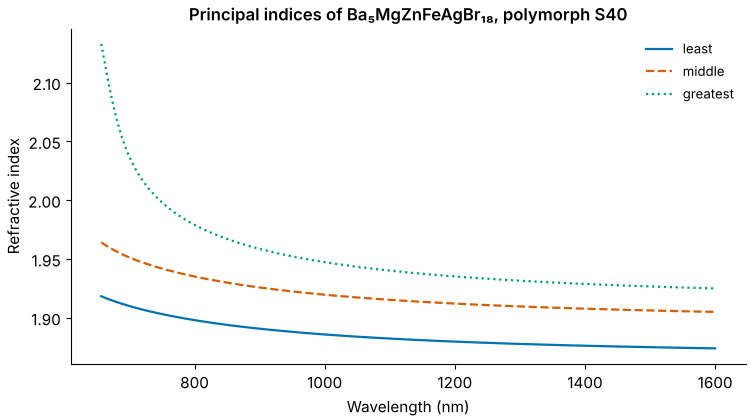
The three principal refractive indices where the crystal doesn't absorb by direct transitions, moved up by 0.81 eV to HSE06's gap. The lattice's part is left out.

Up to 1.49 eV the mean permittivity fits Sellmeier's form n² = 3.1150 + 0.4665 λ²/(λ² − 0.17120), with λ in µm, and misses by 2.6e-04 as a root mean square. From it come the group index, n − λ dn/dλ, and the dispersion of the group velocity, λ³/(2πc²) d²n/dλ². The lattice's part, which turns the dispersion negative in the infrared, is left out.

| Wavelength (nm) | Index | Group index | Dispersion (fs²/mm) |
| --- | --- | --- | --- |
| 1064 | 1.914 | 1.965 | 355 |
| 1550 | 1.902 | 1.922 | 183 |
| 2500 | 1.896 | 1.903 | 98 |

#### As a solar absorber

A film of thickness d with a mirror behind it absorbs the share 1 − exp(−2αd) of each energy in the standard spectrum AM1.5G (ASTM G173, 1000 W/m²), which gives its short-circuit current J. Its dark current is taken as the emission of a perfect absorber with its gap of 1.9845 eV, without spin–orbit coupling, at 300 K: J₀ = 2πq (kT)³ (x² + 2x + 2) exp(−x)/(h³c²) = 7.60e-28 mA/cm², with q the electron's charge and x the gap over kT. So a weak edge lowers the current, and isn't allowed to raise the open-circuit voltage, V = kT ln(J/J₀ + 1)/q. The efficiency is the greatest power on the diode's curve, J × V × the fill factor, over the sunlight's. All the sunlight above the gap would give 14.9 mA/cm² and 23.2%, which is Shockley and Queisser's limit. Defects, reflection and transport are left out.

| Thickness (nm) | J (mA/cm²) | Share of the light above the gap (%) | V (V) | Fill factor | Efficiency (%) |
| --- | --- | --- | --- | --- | --- |
| 50 | 2.69 | 18 | 1.640 | 0.920 | 4.1 |
| 100 | 4.73 | 32 | 1.654 | 0.920 | 7.2 |
| 200 | 7.49 | 50 | 1.666 | 0.921 | 11.5 |
| 500 | 11.07 | 74 | 1.676 | 0.921 | 17.1 |
| 1000 | 12.80 | 86 | 1.680 | 0.921 | 19.8 |
| 2000 | 13.86 | 93 | 1.682 | 0.921 | 21.5 |
| 5000 | 14.64 | 98 | 1.684 | 0.922 | 22.7 |

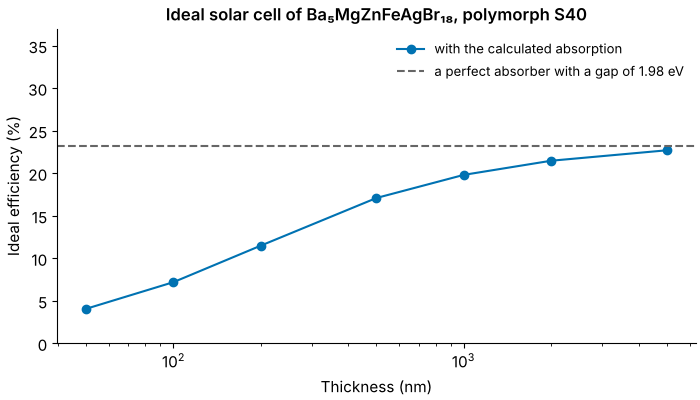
An ideal solar cell's efficiency against the film's thickness, with two passes of the light and a perfect absorber's dark current.

#### Error bars

Each value was found again from the coarser mesh's spectrum, and with the gap raised by its own error bar. Its error bar is the root of the sum of the two changes' squares. That covers the sampling of the Brillouin zone alone. The last column has each value with r²SCAN+rVV10+U's own gap, and so shows how much it hangs on the functional. Neither covers excitons, local fields or the lattice's motion.

|  | Finer mesh | Coarser mesh | Gap raised by its error bar | ± | With no shift |
| --- | --- | --- | --- | --- | --- |
| Mean electronic permittivity after the shift | 3.581 | 3.586 | 3.574 | 0.009 | 3.884 |
| Least principal permittivity | 3.485 | 3.489 | 3.479 | 0.008 | 3.753 |
| Greatest principal permittivity | 3.662 | 3.668 | 3.654 | 0.010 | 4.005 |
| Mean index at 1064 nm | 1.9141 | 1.9156 | 1.9117 | 0.0029 | – |
| Birefringence at 1064 nm without local fields | 0.0590 | 0.0598 | 0.0581 | 0.0012 | – |
| Energy at which absorption first reaches 1 per µm (eV) | 1.990 | 1.989 | 2.012 | 0.022 | 1.196 |
| Absorption 0.5 eV above the least direct gap (1/µm) | 1.04 | 1.02 | 1.05 | 0.02 | 0.68 |
| Absorption 1 eV above the least direct gap (1/µm) | 3.66 | 3.81 | 3.69 | 0.15 | 2.62 |
| Ideal solar efficiency of a 500 nm film (%) | 17.09 | 17.14 | 16.75 | 0.35 | 22.70 |
| Ideal solar efficiency of a 2 µm film (%) | 21.47 | 21.56 | 21.00 | 0.48 | 29.92 |
| Solar limit of a perfect absorber with the same gap (%) | 23.17 | 23.17 | 22.66 | 0.51 | 33.44 |
| Reflectance at 589 nm (%) | 10.40 | 10.38 | 10.69 | 0.30 | 11.66 |

The error bar of HSE06's gaps is the 0.0236 eV between its two meshes, and covers the mesh alone.

#### Limits

The shift rests on HSE06. Another hybrid can give another gap, which the error bars don't cover.

Local fields differ between the axes, so they can change the birefringence by far more than its error bar here. A self-consistent response to a field includes them, and this spectrum doesn't.

Gaussians at a few k-points give the absorption just above the edge as separate bumps, and what they spill under the least direct gap is cut from ε₂ but kept in ε₁. So the onset and any thin film's efficiency are rough.

Transitions within an open shell (d–d or f–f), which are weak but can set a crystal's colour, aren't described by independent electrons. Nor are the multiplets and the pull of a hole left in such a shell, so an edge that starts on one is rough.



Further known sources of error: the limited number of empty bands.

## Carrier masses

The bands are VASP's, in r²SCAN, with a Hubbard U where the polymorph has one.

### Carrier masses of Ba5MgZnFeAgBr18 (S40)

State S40 stands for the polymorph. Values are also given for S27, which has no share of its own.

### Ordering S40

#### The bands

The cell, in Å, is the one relaxed in r²SCAN+rVV10, with 27 atoms. Tensors below are in its Cartesian frame, directions in square brackets are the nearest short multiples of its vectors, within 8°, and k-points are fractions of its reciprocal vectors.

```
    9.3697    -0.0017     0.0194
    0.0922     9.6356    -0.0133
    0.4798     1.6656     9.5882
```

The density was found in r²SCAN+U without spin–orbit coupling, in VASP, with plane waves to 500 eV on a 3×3×3 mesh. rVV10, which serves the forces, is left out. U − J is 2.4 eV on Fe d, as fixed by matching HSE06's moment in this compound. The moments were started parallel, which needn't be the lowest order, and the cell ended with 5.0 μB. That state is kept at every temperature. That parts the two spins' edges by 3 meV for holes and over 1.2 eV for electrons. Once heat disorders the moments both spins would count alike, which can double a band's effective density of states and add up to (k/e) ln 2 to the size of its Seebeck coefficient.

VASP printed these iterations, with the energy, its change and the residuals:

```
       N       E                     dE             d eps       ncg     rms          rms(c)
DAV:   1     0.286655511318E+04    0.28666E+04   -0.85355E+04  9300   0.146E+03
DAV:   2     0.188315147324E+03   -0.26782E+04   -0.25857E+04 12615   0.611E+02
DAV:   3    -0.457348648249E+03   -0.64566E+03   -0.62342E+03 15645   0.304E+02
DAV:   4    -0.532496290844E+03   -0.75148E+02   -0.71615E+02 16680   0.130E+02
DAV:   5    -0.538532905806E+03   -0.60366E+01   -0.57912E+01 16005   0.337E+01
DAV:   6    -0.539191683716E+03   -0.65878E+00   -0.63920E+00 15690   0.796E+00    0.224E+01
DAV:   7    -0.475864566583E+03    0.63327E+02   -0.48697E+01 14760   0.794E+01    0.121E+01
DAV:   8    -0.473968601414E+03    0.18960E+01   -0.89454E+00 16080   0.439E+01    0.876E+00
DAV:   9    -0.473604336703E+03    0.36426E+00   -0.20617E+00 15510   0.601E+00    0.717E+00
DAV:  10    -0.473383034913E+03    0.22130E+00   -0.22195E+00 14775   0.158E+01    0.297E+00
DAV:  11    -0.473504563320E+03   -0.12153E+00   -0.87843E-01 15900   0.129E+01    0.227E+00
DAV:  12    -0.473465094991E+03    0.39468E-01   -0.11986E-01 14835   0.455E+00    0.128E+00
DAV:  13    -0.473466601090E+03   -0.15061E-02   -0.40003E-02 14970   0.999E-01    0.717E-01
DAV:  14    -0.473470669089E+03   -0.40680E-02   -0.10261E-02 15165   0.998E-01    0.271E-01
DAV:  15    -0.473472274307E+03   -0.16052E-02   -0.84110E-03 14880   0.570E-01    0.188E-01
DAV:  16    -0.473471943454E+03    0.33085E-03   -0.22135E-03 13920   0.288E-01    0.102E-01
DAV:  17    -0.473472022023E+03   -0.78570E-04   -0.29789E-04 11040   0.141E-01    0.732E-02
DAV:  18    -0.473472061036E+03   -0.39013E-04   -0.13605E-04  9240   0.105E-01    0.355E-02
DAV:  19    -0.473472072891E+03   -0.11855E-04   -0.88476E-05  7905   0.653E-02    0.189E-02
DAV:  20    -0.473472079990E+03   -0.70991E-05   -0.54382E-05  6840   0.796E-02    0.621E-03
DAV:  21    -0.473472083680E+03   -0.36892E-05   -0.32845E-05  5835   0.540E-02
   1 F= -.47347208E+03 E0= -.47347208E+03  d E =-.111278E-84  mag=     5.0001
```

Transport needs the bands' slopes within a few kT of each edge, which a uniform mesh smooths over where a valley is narrow. So the levels were found on a 6×6×4 mesh. No band bends sharply enough near an edge to need a finer spacing there. The mesh has 76 distinct k-points. 30 valence and 5 conduction levels come within 1.2 eV of the edges, and BoltzTraP2 fitted each by a Fourier series that reaches 105 Å in real space. The density, the levels and the fit took 3543 s on 60 CPUs (Intel Xeon).

These are the levels in eV that VASP returned at those k-points, beginning with the nearest to either edge. V1 is the highest valence level and C1 the lowest conduction level.

| k | V3 | V2 | V1 | C1 | C2 | C3 |
| --- | --- | --- | --- | --- | --- | --- |
| (0.5, 0.5, 0.5) | 0.7013 | 1.0820 | 1.1046 | 2.2819 | 2.3070 | 2.3787 |
| (0.5, 0.333, 0.5) | 0.7075 | 1.0769 | 1.0979 | 2.2821 | 2.3060 | 2.3784 |
| (0, 0.5, 0.5) | 0.6942 | 1.1045 | 1.1073 | 2.2832 | 2.3145 | 2.3707 |
| (0.333, 0.5, 0.5) | 0.7009 | 1.0874 | 1.1052 | 2.2824 | 2.3092 | 2.3765 |
| (0.167, 0.5, −0.25) | 0.6903 | 1.0908 | 1.1006 | 2.2826 | 2.3185 | 2.3721 |
| (0.333, 0.333, −0.25) | 0.6950 | 1.0781 | 1.0904 | 2.2826 | 2.3129 | 2.3720 |
| (0.333, 0.5, −0.25) | 0.6901 | 1.0813 | 1.0961 | 2.2826 | 2.3128 | 2.3751 |
| (0.333, 0.333, 0.5) | 0.7082 | 1.0831 | 1.0968 | 2.2828 | 2.3083 | 2.3754 |
| (0, 0.5, 0) | 0.6721 | 1.0800 | 1.0864 | 2.2829 | 2.3242 | 2.3715 |
| (0.5, 0.167, 0.5) | 0.7149 | 1.0669 | 1.0848 | 2.2829 | 2.3039 | 2.3784 |
| (0.5, 0.5, 0.25) | 0.6860 | 1.0728 | 1.0913 | 2.2829 | 2.3092 | 2.3774 |
| (0.167, 0.5, 0.5) | 0.6971 | 1.0987 | 1.1066 | 2.2830 | 2.3131 | 2.3724 |
| (0, 0.5, 0.25) | 0.6851 | 1.0927 | 1.1001 | 2.2830 | 2.3196 | 2.3708 |
| (0.5, 0.333, −0.25) | 0.6883 | 1.0699 | 1.0855 | 2.2830 | 2.3087 | 2.3747 |
| (0.167, 0.5, 0) | 0.6699 | 1.0758 | 1.0852 | 2.2832 | 2.3212 | 2.3739 |
| (0.5, 0, 0.5) | 0.7157 | 1.0621 | 1.0783 | 2.2834 | 2.3029 | 2.3786 |
| (0.167, −0.333, 0.5) | 0.6971 | 1.0938 | 1.1061 | 2.2862 | 2.3124 | 2.3774 |
| (0.333, 0.5, 0.25) | 0.6853 | 1.0732 | 1.0904 | 2.2835 | 2.3113 | 2.3779 |
| (0.5, 0.333, 0.25) | 0.6935 | 1.0693 | 1.0867 | 2.2835 | 2.3074 | 2.3785 |
| (0.167, 0.5, 0.25) | 0.6845 | 1.0836 | 1.0947 | 2.2836 | 2.3161 | 2.3737 |
| (0.333, 0.5, 0) | 0.6612 | 1.0692 | 1.0833 | 2.2838 | 2.3147 | 2.3766 |
| (0.333, 0.333, 0) | 0.6740 | 1.0701 | 1.0799 | 2.2839 | 2.3143 | 2.3735 |
| (0.333, 0.333, 0.25) | 0.6958 | 1.0735 | 1.0846 | 2.2840 | 2.3099 | 2.3778 |
| (0.333, −0.333, 0.5) | 0.7039 | 1.0820 | 1.1025 | 2.2840 | 2.3082 | 2.3793 |
| (0.167, 0.333, −0.25) | 0.6971 | 1.0858 | 1.0965 | 2.2841 | 2.3186 | 2.3712 |
| (0.5, 0.5, 0) | 0.6550 | 1.0668 | 1.0826 | 2.2841 | 2.3113 | 2.3762 |
| (0.5, 0.167, −0.25) | 0.6941 | 1.0645 | 1.0755 | 2.2842 | 2.3061 | 2.3748 |
| (0, 0.333, 0.5) | 0.6982 | 1.1005 | 1.1052 | 2.2865 | 2.3138 | 2.3743 |
| (0.5, 0.167, 0.25) | 0.7008 | 1.0629 | 1.0762 | 2.2845 | 2.3047 | 2.3777 |
| (0.5, 0.333, 0) | 0.6646 | 1.0652 | 1.0785 | 2.2846 | 2.3098 | 2.3745 |
| (0.167, 0.333, 0) | 0.6796 | 1.0765 | 1.0834 | 2.2850 | 2.3207 | 2.3734 |
| (0.333, −0.333, −0.25) | 0.6914 | 1.0762 | 1.0939 | 2.2850 | 2.3105 | 2.3791 |
| (0.5, 0, 0.25) | 0.6985 | 1.0611 | 1.0710 | 2.2850 | 2.3039 | 2.3765 |
| (0.167, 0.333, 0.5) | 0.7052 | 1.0950 | 1.1004 | 2.2851 | 2.3120 | 2.3732 |
| (0.333, 0.167, 0.5) | 0.7195 | 1.0733 | 1.0853 | 2.2855 | 2.3061 | 2.3775 |
| (0.333, 0.167, −0.25) | 0.7022 | 1.0703 | 1.0826 | 2.2855 | 2.3104 | 2.3737 |
| (0.333, −0.333, 0.25) | 0.6865 | 1.0679 | 1.0861 | 2.2856 | 2.3102 | 2.3781 |
| (0.5, 0.167, 0) | 0.6766 | 1.0626 | 1.0710 | 2.2856 | 2.3066 | 2.3743 |
| (0.167, 0.333, 0.25) | 0.6941 | 1.0859 | 1.0906 | 2.2858 | 2.3146 | 2.3757 |
| (0, 0.333, −0.25) | 0.6881 | 1.0857 | 1.0977 | 2.2860 | 2.3198 | 2.3735 |
| (0.333, −0.167, 0.5) | 0.7078 | 1.0729 | 1.0920 | 2.2862 | 2.3068 | 2.3794 |
| (0.5, 0, 0) | 0.6792 | 1.0616 | 1.0677 | 2.2862 | 2.3049 | 2.3750 |
| (0, 0.333, 0) | 0.6751 | 1.0768 | 1.0850 | 2.2865 | 2.3234 | 2.3758 |
| (0.167, −0.333, −0.25) | 0.6891 | 1.0873 | 1.0996 | 2.2865 | 2.3166 | 2.3787 |
| (0.333, −0.333, 0) | 0.6646 | 1.0647 | 1.0799 | 2.2866 | 2.3122 | 2.3782 |
| (0.167, −0.333, 0.25) | 0.6839 | 1.0760 | 1.0921 | 2.2869 | 2.3157 | 2.3776 |
| (0.333, 0.167, 0) | 0.6895 | 1.0672 | 1.0738 | 2.2869 | 2.3110 | 2.3750 |
| (0, 0.333, 0.25) | 0.6888 | 1.0928 | 1.0984 | 2.2870 | 2.3181 | 2.3761 |
| (0.333, 0.167, 0.25) | 0.7104 | 1.0690 | 1.0743 | 2.2870 | 2.3069 | 2.3792 |
| (0.167, −0.333, 0) | 0.6681 | 1.0699 | 1.0828 | 2.2872 | 2.3195 | 2.3798 |
| (0.333, 0, 0.5) | 0.7161 | 1.0685 | 1.0833 | 2.2874 | 2.3055 | 2.3789 |
| (0.333, −0.167, −0.25) | 0.6937 | 1.0679 | 1.0862 | 2.2875 | 2.3087 | 2.3785 |
| (0, 0.167, 0.5) | 0.7162 | 1.0936 | 1.1020 | 2.2934 | 2.3137 | 2.3791 |
| (0.333, 0, −0.25) | 0.7002 | 1.0652 | 1.0807 | 2.2880 | 2.3084 | 2.3765 |
| (0, 0, 0.5) | 0.7313 | 1.0908 | 1.1011 | 2.2967 | 2.3144 | 2.3803 |
| (0.333, −0.167, 0.25) | 0.6915 | 1.0642 | 1.0766 | 2.2886 | 2.3078 | 2.3782 |
| (0.167, −0.167, 0.5) | 0.7062 | 1.0862 | 1.1007 | 2.2913 | 2.3121 | 2.3800 |
| (0.333, −0.167, 0) | 0.6715 | 1.0618 | 1.0735 | 2.2895 | 2.3094 | 2.3777 |
| (0.333, 0, 0.25) | 0.7048 | 1.0652 | 1.0708 | 2.2897 | 2.3058 | 2.3791 |
| (0.333, 0, 0) | 0.6847 | 1.0635 | 1.0709 | 2.2899 | 2.3086 | 2.3771 |
| (0.167, 0.167, −0.25) | 0.7127 | 1.0775 | 1.0916 | 2.2900 | 2.3174 | 2.3753 |
| (0.167, 0.167, 0.5) | 0.7216 | 1.0867 | 1.0939 | 2.2909 | 2.3107 | 2.3775 |
| (0.167, 0.167, 0) | 0.7002 | 1.0725 | 1.0800 | 2.2912 | 2.3189 | 2.3784 |
| (0.167, −0.167, −0.25) | 0.6953 | 1.0794 | 1.0951 | 2.2918 | 2.3163 | 2.3810 |
| (0.167, 0.167, 0.25) | 0.7151 | 1.0818 | 1.0842 | 2.2921 | 2.3128 | 2.3806 |
| (0.167, −0.167, 0.25) | 0.6932 | 1.0719 | 1.0862 | 2.2928 | 2.3148 | 2.3803 |
| (0, 0.167, −0.25) | 0.7070 | 1.0793 | 1.0942 | 2.2930 | 2.3198 | 2.3786 |
| (0.167, −0.167, 0) | 0.6762 | 1.0661 | 1.0790 | 2.2931 | 2.3183 | 2.3820 |
| (0, 0.167, 0) | 0.6939 | 1.0721 | 1.0828 | 2.2938 | 2.3230 | 2.3819 |
| (0.167, 0, −0.25) | 0.7139 | 1.0747 | 1.0913 | 2.2938 | 2.3169 | 2.3791 |
| (0, 0.167, 0.25) | 0.7064 | 1.0872 | 1.0950 | 2.2940 | 2.3179 | 2.3817 |
| (0.167, 0, 0.5) | 0.7222 | 1.0829 | 1.0947 | 2.2940 | 2.3114 | 2.3796 |
| (0.167, 0, 0) | 0.7015 | 1.0684 | 1.0782 | 2.2953 | 2.3181 | 2.3815 |
| (0.167, 0, 0.25) | 0.7160 | 1.0755 | 1.0824 | 2.2957 | 2.3133 | 2.3816 |
| (0, 0, 0.25) | 0.7211 | 1.0810 | 1.0934 | 2.2969 | 2.3195 | 2.3816 |
| (0, 0, 0) | 0.7135 | 1.0714 | 1.0824 | 2.2973 | 2.3234 | 2.3837 |

BoltzTraP2 returned 1.1078 eV for the valence band's top and 2.2818 eV for the conduction band's bottom. Their difference is a gap of 1.174 eV, against 0.775 eV in the run that relaxed the cell, which had rVV10 and other settings, and no Hubbard term. The gap is left as it is, with no hybrid's correction.

A series can swing between its points, so 36 further k-points beside the edges were calculated and kept out of the fit:

| k | V1 calculated | V1 fitted | C1 calculated | C1 fitted |
| --- | --- | --- | --- | --- |
| (−0.012, 0.326, −0.493) | 1.1052 | 1.1053 | 2.2868 | 2.2868 |
| (−0.009, 0.352, 0.461) | 1.1056 | 1.1057 | 2.2860 | 2.2860 |
| (0.032, 0.286, 0.476) | 1.1029 | 1.1032 | 2.2884 | 2.2883 |
| (0.059, 0.371, 0.398) | 1.1027 | 1.1033 | 2.2854 | 2.2853 |
| (−0.012, 0.493, 0.007) | 1.0864 | 1.0864 | 2.2829 | 2.2829 |
| (−0.009, −0.481, −0.039) | 1.0869 | 1.0869 | 2.2829 | 2.2830 |
| (0.032, 0.453, −0.024) | 1.0865 | 1.0865 | 2.2831 | 2.2831 |
| (0.059, −0.462, −0.102) | 1.0900 | 1.0902 | 2.2832 | 2.2832 |
| (−0.012, 0.493, 0.257) | 1.1008 | 1.1008 | 2.2830 | 2.2830 |
| (−0.009, −0.481, 0.211) | 1.0975 | 1.0974 | 2.2829 | 2.2829 |
| (0.032, 0.453, 0.226) | 1.0977 | 1.0975 | 2.2835 | 2.2835 |
| (0.059, −0.462, 0.148) | 1.0915 | 1.0911 | 2.2833 | 2.2834 |
| (−0.012, 0.493, −0.493) | 1.1073 | 1.1073 | 2.2832 | 2.2832 |
| (−0.009, −0.481, 0.461) | 1.1072 | 1.1072 | 2.2832 | 2.2832 |
| (0.032, 0.453, 0.476) | 1.1067 | 1.1068 | 2.2835 | 2.2835 |
| (0.059, −0.462, 0.398) | 1.1053 | 1.1056 | 2.2834 | 2.2835 |
| (0.155, 0.493, −0.493) | 1.1067 | 1.1067 | 2.2830 | 2.2830 |
| (0.158, −0.481, 0.461) | 1.1057 | 1.1061 | 2.2833 | 2.2833 |
| (0.199, 0.453, 0.476) | 1.1042 | 1.1045 | 2.2830 | 2.2830 |
| (0.226, −0.462, 0.398) | 1.1017 | 1.1028 | 2.2836 | 2.2835 |
| (0.155, −0.341, −0.493) | 1.1066 | 1.1065 | 2.2860 | 2.2861 |
| (0.158, −0.315, 0.461) | 1.1043 | 1.1047 | 2.2869 | 2.2869 |
| (0.199, −0.38, 0.476) | 1.1057 | 1.1060 | 2.2848 | 2.2848 |
| (0.226, −0.295, 0.398) | 1.0983 | 1.0993 | 2.2869 | 2.2869 |
| (0.322, 0.493, −0.493) | 1.1053 | 1.1052 | 2.2824 | 2.2824 |
| (0.325, −0.481, 0.461) | 1.1040 | 1.1045 | 2.2827 | 2.2827 |
| (0.365, 0.453, 0.476) | 1.1030 | 1.1032 | 2.2822 | 2.2822 |
| (0.392, −0.462, 0.398) | 1.1002 | 1.1009 | 2.2826 | 2.2826 |
| (0.488, 0.326, −0.493) | 1.0971 | 1.0971 | 2.2821 | 2.2821 |
| (0.491, 0.352, 0.461) | 1.0988 | 1.0987 | 2.2822 | 2.2821 |
| (−0.468, 0.286, 0.476) | 1.0954 | 1.0952 | 2.2826 | 2.2825 |
| (−0.441, 0.371, 0.398) | 1.1003 | 1.0997 | 2.2827 | 2.2826 |
| (0.488, 0.493, −0.493) | 1.1045 | 1.1046 | 2.2819 | 2.2819 |
| (0.491, −0.481, 0.461) | 1.1039 | 1.1040 | 2.2819 | 2.2819 |
| (−0.468, 0.453, 0.476) | 1.1043 | 1.1042 | 2.2820 | 2.2820 |
| (−0.441, −0.462, 0.398) | 1.1020 | 1.1015 | 2.2819 | 2.2819 |

Over all the bands, weighted by how near each level is to its edge, the root mean square miss is 0.3 meV. The series doesn't overshoot the calculated edges.

#### Valleys and band edges

A valley is a minimum of a band's distance from the gap. Minima with a barrier of under 15 meV between them count as one valley, which is placed at a point of symmetry if it holds one, and its depth is that of its lowest point. These lie within 0.3 eV of their edge. Copies are those that symmetry makes, less any that are joined in that way, and more copies or bands hold more carriers at the same energy. Each band here holds one electron to a cell, since the two spins are counted apart.

| Carriers | k | Depth (eV) | Copies | Bands |
| --- | --- | --- | --- | --- |
| holes | (0, 0.5, 0.5) | 0.000 | 1 | 2 |
| electrons | (0.5, 0.5, 0.5) | 0.000 | 1 | 1 |
| electrons | (0.5, 0, 0.5) | 0.021 | 1 | 1 |
| electrons | (0, 0.5, 0.5) | 0.089 | 1 | 1 |
| electrons | (0.5, 0.5, 0) | 0.108 | 1 | 1 |
| electrons | (0.5, 0.5, 0) | 0.168 | 1 | 1 |

The highest valence band is 0.04 eV wide among the calculated points, and the lowest conduction band 0.02 eV.

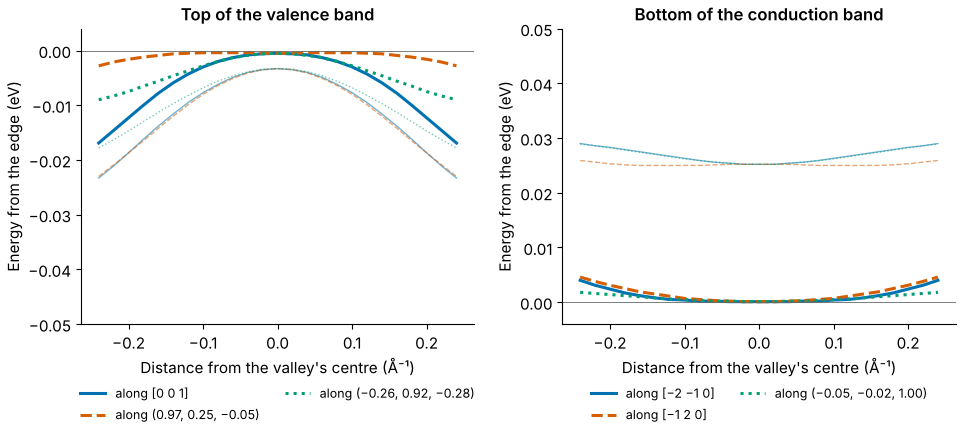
The interpolated bands of state S40 of Ba5MgZnFeAgBr18 near each edge, in r²SCAN+U, along the three principal axes of that side's conductivity. Thick lines are the band at the edge, and thin ones any of the next three that come into view. The two panels have their own scales.

The band at the holes' edge, in eV from that edge, through k = (0, 0.5, 0.5):

| Distance (Å⁻¹) | Along [0 0 1] | Along (0.97, 0.25, −0.05) | Along (−0.26, 0.92, −0.28) |
| --- | --- | --- | --- |
| −0.24 | −0.0169 | −0.0028 | −0.0090 |
| −0.22 | −0.0146 | −0.0021 | −0.0083 |
| −0.20 | −0.0123 | −0.0016 | −0.0075 |
| −0.18 | −0.0100 | −0.0012 | −0.0065 |
| −0.16 | −0.0078 | −0.0009 | −0.0056 |
| −0.14 | −0.0059 | −0.0006 | −0.0046 |
| −0.12 | −0.0043 | −0.0005 | −0.0037 |
| −0.10 | −0.0030 | −0.0004 | −0.0028 |
| −0.08 | −0.0020 | −0.0004 | −0.0020 |
| −0.06 | −0.0013 | −0.0004 | −0.0013 |
| −0.04 | −0.0008 | −0.0004 | −0.0009 |
| −0.02 | −0.0006 | −0.0005 | −0.0006 |
| 0.00 | −0.0005 | −0.0005 | −0.0005 |
| 0.02 | −0.0006 | −0.0005 | −0.0006 |
| 0.04 | −0.0008 | −0.0004 | −0.0009 |
| 0.06 | −0.0013 | −0.0004 | −0.0013 |
| 0.08 | −0.0020 | −0.0004 | −0.0020 |
| 0.10 | −0.0030 | −0.0004 | −0.0028 |
| 0.12 | −0.0043 | −0.0005 | −0.0037 |
| 0.14 | −0.0059 | −0.0006 | −0.0046 |
| 0.16 | −0.0078 | −0.0009 | −0.0056 |
| 0.18 | −0.0100 | −0.0012 | −0.0065 |
| 0.20 | −0.0123 | −0.0016 | −0.0075 |
| 0.22 | −0.0146 | −0.0021 | −0.0083 |
| 0.24 | −0.0169 | −0.0028 | −0.0090 |

Its rise is its mean move away from the gap at ±0.04 Å⁻¹, and a parabola has m/mₑ = 3.81 eV Å² × k² over that rise. These masses are the fitted series' at this one point, and the next section's average over all the warm carriers.

| Along | Rise (meV) | Mass (mₑ) |
| --- | --- | --- |
| [0 0 1] | 0.30 | 20 |
| (0.97, 0.25, −0.05) | −0.10 | flat |
| (−0.26, 0.92, −0.28) | 0.40 | 15 |

The band at the electrons' edge, in eV from that edge, through k = (0.5, 0.5, 0.5):

| Distance (Å⁻¹) | Along [−2 −1 0] | Along [−1 2 0] | Along (−0.05, −0.02, 1.00) |
| --- | --- | --- | --- |
| −0.24 | 0.0040 | 0.0046 | 0.0018 |
| −0.22 | 0.0031 | 0.0038 | 0.0016 |
| −0.20 | 0.0024 | 0.0031 | 0.0014 |
| −0.18 | 0.0017 | 0.0025 | 0.0012 |
| −0.16 | 0.0012 | 0.0019 | 0.0010 |
| −0.14 | 0.0008 | 0.0015 | 0.0008 |
| −0.12 | 0.0005 | 0.0011 | 0.0006 |
| −0.10 | 0.0004 | 0.0007 | 0.0005 |
| −0.08 | 0.0002 | 0.0005 | 0.0003 |
| −0.06 | 0.0002 | 0.0003 | 0.0002 |
| −0.04 | 0.0001 | 0.0002 | 0.0002 |
| −0.02 | 0.0001 | 0.0001 | 0.0001 |
| 0.00 | 0.0001 | 0.0001 | 0.0001 |
| 0.02 | 0.0001 | 0.0001 | 0.0001 |
| 0.04 | 0.0001 | 0.0002 | 0.0002 |
| 0.06 | 0.0002 | 0.0003 | 0.0002 |
| 0.08 | 0.0002 | 0.0005 | 0.0003 |
| 0.10 | 0.0004 | 0.0007 | 0.0005 |
| 0.12 | 0.0005 | 0.0011 | 0.0006 |
| 0.14 | 0.0008 | 0.0015 | 0.0008 |
| 0.16 | 0.0012 | 0.0019 | 0.0010 |
| 0.18 | 0.0017 | 0.0025 | 0.0012 |
| 0.20 | 0.0024 | 0.0031 | 0.0014 |
| 0.22 | 0.0031 | 0.0038 | 0.0016 |
| 0.24 | 0.0040 | 0.0046 | 0.0018 |

Its rises and masses are found in the same way.

| Along | Rise (meV) | Mass (mₑ) |
| --- | --- | --- |
| [−2 −1 0] | 0.00 | flat |
| [−1 2 0] | 0.10 | flat |
| (−0.05, −0.02, 1.00) | 0.10 | flat |

#### Effective masses

The mass that counts for conduction averages over every valley and band that the carriers occupy. With one time τ between collisions, σ = ne²τ/m, so the calculated σ/τ and n give the tensor 1/m without any knowledge of τ.

For holes at 300 K, BoltzTraP2 returned these densities and conductivities, with σ/τ in 10¹⁶ S/(m s):

| Fermi level into the band (eV) | Holes per cm³ | xx | xy | xz | yy | yz | zz |
| --- | --- | --- | --- | --- | --- | --- | --- |
| −0.290 | 1.29×10¹⁶ | 0.0006 | 0.0001 | 0.0000 | 0.0005 | 0.0001 | 0.0008 |
| −0.270 | 2.79×10¹⁶ | 0.0014 | 0.0001 | 0.0000 | 0.0010 | 0.0002 | 0.0018 |
| −0.250 | 6.05×10¹⁶ | 0.0030 | 0.0003 | −0.0001 | 0.0022 | 0.0005 | 0.0038 |
| −0.230 | 1.31×10¹⁷ | 0.0066 | 0.0005 | −0.0002 | 0.0049 | 0.0011 | 0.0083 |
| −0.210 | 2.84×10¹⁷ | 0.0142 | 0.0012 | −0.0005 | 0.0105 | 0.0025 | 0.0180 |
| −0.190 | 6.16×10¹⁷ | 0.0309 | 0.0026 | −0.0010 | 0.0228 | 0.0053 | 0.0390 |
| −0.170 | 1.33×10¹⁸ | 0.0668 | 0.0056 | −0.0022 | 0.0495 | 0.0116 | 0.0844 |
| −0.150 | 2.89×10¹⁸ | 0.1447 | 0.0120 | −0.0048 | 0.1071 | 0.0251 | 0.1827 |
| −0.130 | 6.25×10¹⁸ | 0.3126 | 0.0260 | −0.0103 | 0.2314 | 0.0542 | 0.3946 |
| −0.110 | 1.35×10¹⁹ | 0.6730 | 0.0560 | −0.0220 | 0.4979 | 0.1166 | 0.8487 |
| −0.090 | 2.90×10¹⁹ | 1.4378 | 0.1195 | −0.0464 | 1.0622 | 0.2487 | 1.8093 |
| −0.070 | 6.18×10¹⁹ | 3.0214 | 0.2507 | −0.0947 | 2.2260 | 0.5214 | 3.7857 |

Between those rows, the 1.0×10¹⁷ holes per cm³ of a net doping of 10¹⁷ have this σ/τ, in the same unit:

```
    0.005010     0.000417    -0.000166
    0.000417     0.003711     0.000869
   -0.000166     0.000869     0.006329
```

Dividing by ne²/mₑ = 0.2818, also in that unit, gives 1/m in 1/mₑ:

```
    0.01778     0.00148    -0.00059
    0.00148     0.01317     0.00308
   -0.00059     0.00308     0.02246
```

Its principal masses are over 30 along [0 0 1], over 30 along (0.97, 0.25, −0.05) and over 30 along (−0.26, 0.92, −0.28). The conductivity mass of grains side by side is their harmonic mean, 56.2 mₑ, which says only that the band is flat and its carriers are localised. The Fermi level lies 0.237 eV from the edge, inside the gap, where one parabolic band of free electrons would hold 2.62×10¹⁵ per cm³. The density-of-states mass is therefore (1.00×10¹⁷/2.62×10¹⁵)^(2/3) = 11.3 mₑ.

With four different tenths of the k-points left out of the fit, though never the two at the edges, the conductivity mass is 56.35, 56.31, 56.45 and 56.34. Its largest change, 0.28 mₑ, is taken as the error from the sampling.

For electrons at 300 K, BoltzTraP2 returned these densities and conductivities, with σ/τ in 10¹⁶ S/(m s):

| Fermi level into the band (eV) | Electrons per cm³ | xx | xy | xz | yy | yz | zz |
| --- | --- | --- | --- | --- | --- | --- | --- |
| −0.304 | 1.05×10¹⁶ | 0.0001 | 0.0000 | 0.0000 | 0.0001 | 0.0000 | 0.0000 |
| −0.284 | 2.28×10¹⁶ | 0.0003 | 0.0000 | 0.0000 | 0.0003 | 0.0000 | 0.0001 |
| −0.264 | 4.95×10¹⁶ | 0.0007 | 0.0001 | 0.0000 | 0.0006 | 0.0000 | 0.0001 |
| −0.244 | 1.07×10¹⁷ | 0.0014 | 0.0002 | 0.0001 | 0.0012 | 0.0000 | 0.0003 |
| −0.224 | 2.32×10¹⁷ | 0.0031 | 0.0004 | 0.0001 | 0.0027 | 0.0001 | 0.0006 |
| −0.204 | 5.04×10¹⁷ | 0.0067 | 0.0009 | 0.0003 | 0.0058 | 0.0001 | 0.0012 |
| −0.184 | 1.09×10¹⁸ | 0.0145 | 0.0019 | 0.0006 | 0.0125 | 0.0003 | 0.0027 |
| −0.164 | 2.36×10¹⁸ | 0.0313 | 0.0041 | 0.0014 | 0.0270 | 0.0007 | 0.0058 |
| −0.144 | 5.12×10¹⁸ | 0.0678 | 0.0088 | 0.0030 | 0.0584 | 0.0015 | 0.0126 |
| −0.124 | 1.11×10¹⁹ | 0.1462 | 0.0189 | 0.0065 | 0.1257 | 0.0033 | 0.0272 |
| −0.104 | 2.38×10¹⁹ | 0.3138 | 0.0403 | 0.0140 | 0.2689 | 0.0071 | 0.0586 |
| −0.084 | 5.09×10¹⁹ | 0.6658 | 0.0849 | 0.0297 | 0.5662 | 0.0151 | 0.1250 |

Between those rows, the 1.0×10¹⁷ electrons per cm³ of a net doping of 10¹⁷ have this σ/τ, in the same unit:

```
    0.001326     0.000172     0.000059
    0.000172     0.001144     0.000030
    0.000059     0.000030     0.000247
```

Dividing by ne²/mₑ = 0.2818, also in that unit, gives 1/m in 1/mₑ:

```
    0.00471     0.00061     0.00021
    0.00061     0.00406     0.00011
    0.00021     0.00011     0.00087
```

Its principal masses are over 30 along [2 1 0], over 30 along [−1 2 0] and over 30 along (−0.05, −0.02, 1.00). The conductivity mass of grains side by side is their harmonic mean, 311 mₑ, which says only that the band is flat and its carriers are localised. The Fermi level lies 0.246 eV from the edge, inside the gap, where one parabolic band of free electrons would hold 1.86×10¹⁵ per cm³. The density-of-states mass is therefore (1.00×10¹⁷/1.86×10¹⁵)^(2/3) = 14.2 mₑ.

With four different tenths of the k-points left out of the fit, though never the two at the edges, the conductivity mass is 312.1, 312.9, 313.6 and 312.3. Its largest change, 2.3 mₑ, is taken as the error from the sampling. BoltzTraP2's four fits and sums, for both carriers, took 14 s on 4 CPUs (Intel Xeon @ 2.80GHz).

Hotter carriers reach further from the edge, where a band is no longer a parabola and other valleys begin:

| Carriers | T (K) | Lightest | Middle | Heaviest | Conductivity mass | Density-of-states mass |
| --- | --- | --- | --- | --- | --- | --- |
| holes | 300 | over 30 | over 30 | over 30 | over 30 | 11.3 |
| holes | 600 | over 30 | over 30 | over 30 | over 30 | 7.48 |
| holes | 900 | over 30 | over 30 | over 30 | over 30 | 5.54 |
| electrons | 300 | over 30 | over 30 | over 30 | over 30 | 14.2 |
| electrons | 600 | over 30 | over 30 | over 30 | over 30 | 9.32 |
| electrons | 900 | over 30 | over 30 | over 30 | over 30 | 7.29 |

#### The undoped crystal

A band holds carriers as N = 2(m kT/2πħ²)^(3/2) levels at its edge would, with m the density-of-states mass above. Heat then excites nᵢ = √(N_c N_v) exp(−E_g/2kT) of each kind. The gap is 1.174 eV, as these bands have it, and is kept at its value for atoms at rest.

| T (K) | N_c (per cm³) | N_v (per cm³) | E_g/2kT | nᵢ (per cm³) | Fermi level above the valence top (eV) |
| --- | --- | --- | --- | --- | --- |
| 300 | 1.35×10²¹ | 9.58×10²⁰ | 22.71 | 1.56×10¹¹ | 0.583 |
| 600 | 2.02×10²¹ | 1.45×10²¹ | 11.35 | 2.01×10¹⁶ | 0.578 |
| 900 | 2.56×10²¹ | 1.70×10²¹ | 7.57 | 1.08×10¹⁸ | 0.571 |

### Ordering S27

#### The bands

The cell, in Å, is the one relaxed in r²SCAN+rVV10, with 54 atoms. Tensors below are in its Cartesian frame, directions in square brackets are the nearest short multiples of its vectors, within 8°, and k-points are fractions of its reciprocal vectors.

```
    9.4088     0.0059    -0.0098
   -0.1254    12.4200    -0.0082
   -0.6709    -0.0803    14.6661
```

The density was found in r²SCAN+U without spin–orbit coupling, in VASP, with plane waves to 500 eV on a 3×2×2 mesh. rVV10, which serves the forces, is left out. U − J is 2.4 eV on Fe d, as fixed by matching HSE06's moment in this compound. The moments were started opposed, as in the lowest of the calculated orders that fit this cell, and the cell ended with 0.0 μB. That state is kept at every temperature.

VASP printed these iterations, with the energy, its change and the residuals:

```
       N       E                     dE             d eps       ncg     rms          rms(c)
DAV:   1     0.655453935164E+04    0.65545E+04   -0.16334E+05  9630   0.155E+03
DAV:   2     0.798690979975E+03   -0.57558E+04   -0.55681E+04 14385   0.719E+02
DAV:   3    -0.797218932089E+03   -0.15959E+04   -0.15280E+04 18150   0.389E+02
DAV:   4    -0.104311900250E+04   -0.24590E+03   -0.23151E+03 18240   0.181E+02
DAV:   5    -0.107204124034E+04   -0.28922E+02   -0.27249E+02 17985   0.557E+01
DAV:   6    -0.107709019461E+04   -0.50490E+01   -0.48663E+01 17940   0.179E+01    0.311E+01
DAV:   7    -0.951350323993E+03    0.12574E+03   -0.11272E+02 16800   0.844E+01    0.168E+01
DAV:   8    -0.947804248329E+03    0.35461E+01   -0.20789E+01 18240   0.582E+01    0.119E+01
DAV:   9    -0.947211892069E+03    0.59236E+00   -0.66010E+00 16695   0.852E+00    0.101E+01
DAV:  10    -0.947220605490E+03   -0.87134E-02   -0.69424E+00 16545   0.318E+01    0.717E+00
DAV:  11    -0.946901241329E+03    0.31936E+00   -0.23290E+00 17220   0.201E+01    0.233E+00
DAV:  12    -0.947016757824E+03   -0.11552E+00   -0.91884E-01 16740   0.935E+00    0.302E+00
DAV:  13    -0.946981500180E+03    0.35258E-01   -0.12635E-01 17160   0.412E+00    0.154E+00
DAV:  14    -0.946989196339E+03   -0.76962E-02   -0.62798E-02 16905   0.108E+00    0.806E-01
DAV:  15    -0.946989038930E+03    0.15741E-03   -0.37624E-02 16785   0.298E+00    0.400E-01
DAV:  16    -0.946989924710E+03   -0.88578E-03   -0.94255E-03 16830   0.919E-01    0.139E-01
DAV:  17    -0.946990067202E+03   -0.14249E-03   -0.53651E-04 10500   0.119E-01    0.844E-02
DAV:  18    -0.946990110105E+03   -0.42903E-04   -0.22069E-04  8040   0.141E-01    0.432E-02
DAV:  19    -0.946990193899E+03   -0.83794E-04   -0.60172E-04  9885   0.106E-01    0.179E-02
DAV:  20    -0.946990202579E+03   -0.86797E-05   -0.61457E-05  7380   0.952E-02
   1 F= -.94699020E+03 E0= -.94699020E+03  d E =-.107113E-61  mag=     0.0000
```

Transport needs the bands' slopes within a few kT of each edge, which a uniform mesh smooths over where a valley is narrow. So the levels were found on a 6×4×4 mesh. No band bends sharply enough near an edge to need a finer spacing there. The mesh has 52 distinct k-points. 52 valence and 10 conduction levels come within 1.2 eV of the edges, and BoltzTraP2 fitted each by a Fourier series that reaches 108 Å in real space. The density, the levels and the fit took 18078 s on 60 CPUs (Intel Xeon).

These are the levels in eV that VASP returned at those k-points, beginning with the nearest to either edge. V1 is the highest valence level and C1 the lowest conduction level.

| k | V3 | V2 | V1 | C1 | C2 | C3 |
| --- | --- | --- | --- | --- | --- | --- |
| (0, 0, 0) | 1.2394 | 1.2516 | 1.2524 | 2.3100 | 2.3134 | 2.4224 |
| (0, 0, 0.25) | 1.2404 | 1.2519 | 1.2528 | 2.3100 | 2.3134 | 2.4227 |
| (0, 0, 0.5) | 1.2415 | 1.2523 | 1.2533 | 2.3100 | 2.3134 | 2.4229 |
| (0, 0.25, 0) | 1.2320 | 1.2496 | 1.2505 | 2.3102 | 2.3137 | 2.4226 |
| (0, 0.25, 0.25) | 1.2302 | 1.2523 | 1.2531 | 2.3102 | 2.3136 | 2.4230 |
| (0.167, 0.25, 0.25) | 1.2346 | 1.2449 | 1.2458 | 2.3102 | 2.3137 | 2.4240 |
| (0.5, 0.5, 0) | 1.2423 | 1.2469 | 1.2476 | 2.3102 | 2.3136 | 2.4267 |
| (0.5, 0.5, 0.25) | 1.2276 | 1.2562 | 1.2563 | 2.3102 | 2.3136 | 2.4270 |
| (0.5, 0.5, 0.5) | 1.2188 | 1.2595 | 1.2595 | 2.3102 | 2.3136 | 2.4272 |
| (0, 0.25, 0.5) | 1.2332 | 1.2537 | 1.2545 | 2.3103 | 2.3137 | 2.4232 |
| (0, 0.25, −0.25) | 1.2353 | 1.2507 | 1.2518 | 2.3103 | 2.3138 | 2.4228 |
| (0.167, 0.25, 0) | 1.2327 | 1.2504 | 1.2510 | 2.3103 | 2.3137 | 2.4233 |
| (0.167, 0.25, 0.5) | 1.2352 | 1.2484 | 1.2492 | 2.3103 | 2.3137 | 2.4240 |
| (0.167, 0.25, −0.25) | 1.2341 | 1.2531 | 1.2536 | 2.3103 | 2.3137 | 2.4233 |
| (0, 0.5, 0) | 1.2270 | 1.2470 | 1.2482 | 2.3105 | 2.3139 | 2.4227 |
| (0, 0.5, 0.25) | 1.2260 | 1.2510 | 1.2519 | 2.3105 | 2.3140 | 2.4231 |
| (0.333, 0.5, 0) | 1.2332 | 1.2509 | 1.2514 | 2.3105 | 2.3140 | 2.4255 |
| (0.333, 0.5, 0.25) | 1.2337 | 1.2446 | 1.2454 | 2.3105 | 2.3140 | 2.4261 |
| (0.333, 0.5, 0.5) | 1.2251 | 1.2524 | 1.2527 | 2.3105 | 2.3140 | 2.4261 |
| (0.333, 0.5, −0.25) | 1.2267 | 1.2568 | 1.2571 | 2.3105 | 2.3140 | 2.4256 |
| (0, 0.5, 0.5) | 1.2254 | 1.2545 | 1.2553 | 2.3106 | 2.3141 | 2.4235 |
| (0.167, 0, 0) | 1.2404 | 1.2503 | 1.2514 | 2.3106 | 2.3141 | 2.4232 |
| (0.167, 0, 0.25) | 1.2364 | 1.2500 | 1.2509 | 2.3106 | 2.3140 | 2.4238 |
| (0.167, 0, 0.5) | 1.2347 | 1.2539 | 1.2547 | 2.3106 | 2.3140 | 2.4238 |
| (0.167, 0, −0.25) | 1.2383 | 1.2546 | 1.2554 | 2.3106 | 2.3141 | 2.4232 |
| (0.333, 0.25, 0) | 1.2405 | 1.2473 | 1.2482 | 2.3106 | 2.3140 | 2.4252 |
| (0.333, 0.25, 0.25) | 1.2305 | 1.2504 | 1.2507 | 2.3106 | 2.3140 | 2.4259 |
| (0.333, 0.25, 0.5) | 1.2240 | 1.2553 | 1.2555 | 2.3106 | 2.3140 | 2.4259 |
| (0.333, 0.25, −0.25) | 1.2311 | 1.2553 | 1.2555 | 2.3106 | 2.3140 | 2.4252 |
| (0.167, 0.5, 0) | 1.2267 | 1.2497 | 1.2506 | 2.3107 | 2.3141 | 2.4236 |
| (0.167, 0.5, 0.25) | 1.2261 | 1.2479 | 1.2488 | 2.3107 | 2.3142 | 2.4242 |
| (0.167, 0.5, −0.25) | 1.2315 | 1.2493 | 1.2504 | 2.3107 | 2.3142 | 2.4237 |
| (0.167, 0.5, 0.5) | 1.2308 | 1.2476 | 1.2488 | 2.3108 | 2.3142 | 2.4242 |
| (0.5, 0.25, −0.25) | 1.2355 | 1.2491 | 1.2499 | 2.3109 | 2.3144 | 2.4267 |
| (0.167, −0.25, −0.25) | 1.2337 | 1.2521 | 1.2533 | 2.3110 | 2.3145 | 2.4236 |
| (0.5, 0.25, 0) | 1.2374 | 1.2526 | 1.2533 | 2.3110 | 2.3144 | 2.4264 |
| (0.5, 0.25, 0.25) | 1.2275 | 1.2575 | 1.2578 | 2.3110 | 2.3145 | 2.4269 |
| (0.5, 0.25, 0.5) | 1.2249 | 1.2546 | 1.2549 | 2.3110 | 2.3144 | 2.4272 |
| (0.167, −0.25, 0) | 1.2321 | 1.2507 | 1.2518 | 2.3111 | 2.3145 | 2.4235 |
| (0.167, −0.25, 0.25) | 1.2288 | 1.2516 | 1.2525 | 2.3111 | 2.3145 | 2.4240 |
| (0.167, −0.25, 0.5) | 1.2302 | 1.2532 | 1.2542 | 2.3111 | 2.3145 | 2.4240 |
| (0.333, 0, 0.25) | 1.2301 | 1.2528 | 1.2535 | 2.3114 | 2.3148 | 2.4257 |
| (0.333, 0, 0.5) | 1.2305 | 1.2513 | 1.2521 | 2.3114 | 2.3149 | 2.4258 |
| (0.333, −0.25, 0) | 1.2318 | 1.2548 | 1.2556 | 2.3114 | 2.3149 | 2.4254 |
| (0.333, −0.25, 0.25) | 1.2319 | 1.2482 | 1.2493 | 2.3114 | 2.3148 | 2.4258 |
| (0.333, −0.25, 0.5) | 1.2318 | 1.2485 | 1.2496 | 2.3114 | 2.3149 | 2.4260 |
| (0.333, 0, 0) | 1.2369 | 1.2541 | 1.2550 | 2.3115 | 2.3149 | 2.4250 |
| (0.333, 0, −0.25) | 1.2383 | 1.2516 | 1.2528 | 2.3115 | 2.3149 | 2.4252 |
| (0.333, −0.25, −0.25) | 1.2319 | 1.2548 | 1.2556 | 2.3115 | 2.3149 | 2.4256 |
| (0.5, 0, 0) | 1.2342 | 1.2573 | 1.2581 | 2.3117 | 2.3151 | 2.4262 |
| (0.5, 0, 0.25) | 1.2335 | 1.2523 | 1.2533 | 2.3117 | 2.3151 | 2.4266 |
| (0.5, 0, 0.5) | 1.2332 | 1.2469 | 1.2481 | 2.3117 | 2.3151 | 2.4271 |

BoltzTraP2 returned 1.2599 eV for the valence band's top and 2.3100 eV for the conduction band's bottom. Their difference is a gap of 1.050 eV, against 0.726 eV in the run that relaxed the cell, which had rVV10 and other settings, and no Hubbard term. The gap is left as it is, with no hybrid's correction.

A series can swing between its points, so 40 further k-points beside the edges were calculated and kept out of the fit:

| k | V1 calculated | V1 fitted | C1 calculated | C1 fitted |
| --- | --- | --- | --- | --- |
| (0.012, −0.007, 0.011) | 1.2523 | 1.2524 | 2.3100 | 2.3100 |
| (0.009, 0.039, −0.028) | 1.2523 | 1.2523 | 2.3100 | 2.3100 |
| (−0.032, 0.024, 0.071) | 1.2527 | 1.2526 | 2.3100 | 2.3100 |
| (−0.059, 0.102, −0.057) | 1.2513 | 1.2515 | 2.3102 | 2.3102 |
| (0.012, −0.007, 0.261) | 1.2525 | 1.2526 | 2.3100 | 2.3100 |
| (0.009, 0.039, 0.222) | 1.2526 | 1.2525 | 2.3100 | 2.3100 |
| (−0.032, 0.024, 0.321) | 1.2541 | 1.2539 | 2.3100 | 2.3100 |
| (−0.059, 0.102, 0.193) | 1.2540 | 1.2538 | 2.3102 | 2.3102 |
| (0.012, −0.007, −0.489) | 1.2534 | 1.2534 | 2.3100 | 2.3100 |
| (0.009, 0.039, 0.472) | 1.2533 | 1.2533 | 2.3100 | 2.3100 |
| (−0.032, 0.024, −0.429) | 1.2532 | 1.2533 | 2.3100 | 2.3101 |
| (−0.059, 0.102, 0.443) | 1.2554 | 1.2551 | 2.3102 | 2.3102 |
| (0.012, 0.243, 0.011) | 1.2507 | 1.2506 | 2.3102 | 2.3102 |
| (0.009, 0.289, −0.028) | 1.2499 | 1.2501 | 2.3103 | 2.3103 |
| (−0.032, 0.274, 0.071) | 1.2506 | 1.2508 | 2.3104 | 2.3103 |
| (−0.059, 0.352, −0.057) | 1.2493 | 1.2498 | 2.3106 | 2.3106 |
| (0.012, 0.243, 0.261) | 1.2529 | 1.2529 | 2.3101 | 2.3102 |
| (0.009, 0.289, 0.222) | 1.2524 | 1.2523 | 2.3102 | 2.3102 |
| (−0.032, 0.274, 0.321) | 1.2545 | 1.2544 | 2.3103 | 2.3104 |
| (−0.059, 0.352, 0.193) | 1.2515 | 1.2517 | 2.3105 | 2.3105 |
| (0.345, 0.493, −0.239) | 1.2574 | 1.2573 | 2.3105 | 2.3105 |
| (0.342, −0.461, −0.278) | 1.2571 | 1.2574 | 2.3106 | 2.3106 |
| (0.301, −0.476, −0.179) | 1.2557 | 1.2556 | 2.3107 | 2.3107 |
| (0.274, −0.398, −0.307) | 1.2531 | 1.2537 | 2.3111 | 2.3110 |
| (−0.488, −0.007, 0.011) | 1.2580 | 1.2580 | 2.3117 | 2.3117 |
| (−0.491, 0.039, −0.028) | 1.2578 | 1.2577 | 2.3117 | 2.3117 |
| (0.468, 0.024, 0.071) | 1.2577 | 1.2575 | 2.3117 | 2.3117 |
| (0.441, 0.102, −0.057) | 1.2546 | 1.2547 | 2.3114 | 2.3114 |
| (−0.488, 0.243, 0.261) | 1.2578 | 1.2579 | 2.3111 | 2.3111 |
| (−0.491, 0.289, 0.222) | 1.2579 | 1.2578 | 2.3109 | 2.3108 |
| (0.468, 0.274, 0.321) | 1.2576 | 1.2577 | 2.3108 | 2.3108 |
| (0.441, 0.352, 0.193) | 1.2541 | 1.2533 | 2.3104 | 2.3104 |
| (−0.488, 0.493, 0.261) | 1.2572 | 1.2574 | 2.3102 | 2.3102 |
| (−0.491, −0.461, 0.222) | 1.2550 | 1.2547 | 2.3102 | 2.3102 |
| (0.468, −0.476, 0.321) | 1.2560 | 1.2557 | 2.3102 | 2.3102 |
| (0.441, −0.398, 0.193) | 1.2487 | 1.2494 | 2.3105 | 2.3105 |
| (−0.488, 0.493, −0.489) | 1.2594 | 1.2594 | 2.3102 | 2.3102 |
| (−0.491, −0.461, 0.472) | 1.2594 | 1.2593 | 2.3102 | 2.3102 |
| (0.468, −0.476, −0.429) | 1.2595 | 1.2597 | 2.3102 | 2.3102 |
| (0.441, −0.398, 0.443) | 1.2557 | 1.2550 | 2.3105 | 2.3105 |

Over all the bands, weighted by how near each level is to its edge, the root mean square miss is 0.2 meV. The series doesn't overshoot the calculated edges.

#### Valleys and band edges

A valley is a minimum of a band's distance from the gap. Minima with a barrier of under 15 meV between them count as one valley, which is placed at a point of symmetry if it holds one, and its depth is that of its lowest point. These lie within 0.3 eV of their edge. Copies are those that symmetry makes, less any that are joined in that way, and more copies or bands hold more carriers at the same energy. Each band here holds one electron to a cell, since the two spins are counted apart.

| Carriers | k | Depth (eV) | Copies | Bands |
| --- | --- | --- | --- | --- |
| holes | (0.5, 0.5, 0.5) | 0.000 | 1 | 2 |
| holes | (0.5, 0.5, 0) | 0.018 | 1 | 2 |
| electrons | (0, 0, 0) | 0.000 | 1 | 1 |
| electrons | (0, 0, 0.5) | 0.003 | 1 | 1 |
| electrons | (0, 0, 0) | 0.112 | 1 | 2 |
| electrons | (0.5, 0, 0) | 0.188 | 1 | 2 |
| electrons | (0, 0.5, 0.5) | 0.295 | 1 | 2 |

The highest valence band is 0.01 eV wide among the calculated points, and the lowest conduction band 0.00 eV.

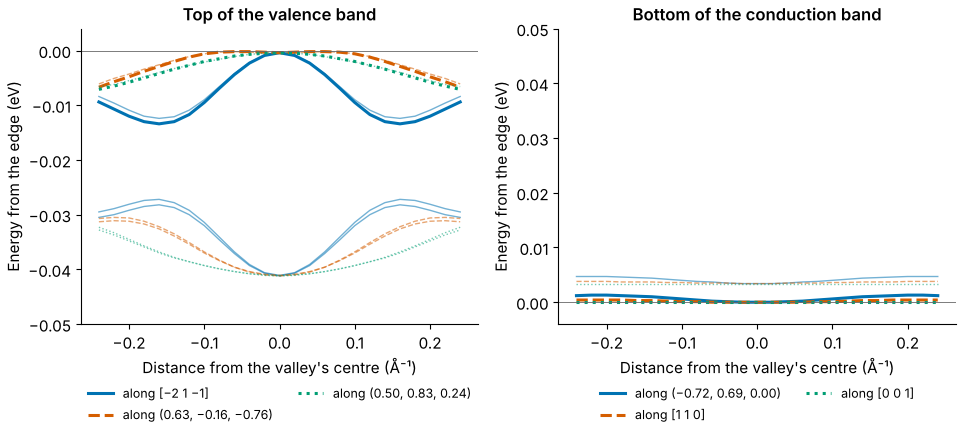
The interpolated bands of state S27 of Ba5MgZnFeAgBr18 (S40) near each edge, in r²SCAN+U, along the three principal axes of that side's conductivity. Thick lines are the band at the edge, and thin ones any of the next three that come into view. The two panels have their own scales.

The band at the holes' edge, in eV from that edge, through k = (0.5, 0.5, 0.5):

| Distance (Å⁻¹) | Along [−2 1 −1] | Along (0.63, −0.16, −0.76) | Along (0.50, 0.83, 0.24) |
| --- | --- | --- | --- |
| −0.24 | −0.0094 | −0.0067 | −0.0071 |
| −0.22 | −0.0107 | −0.0057 | −0.0065 |
| −0.20 | −0.0120 | −0.0048 | −0.0058 |
| −0.18 | −0.0130 | −0.0038 | −0.0050 |
| −0.16 | −0.0134 | −0.0029 | −0.0042 |
| −0.14 | −0.0130 | −0.0020 | −0.0034 |
| −0.12 | −0.0117 | −0.0012 | −0.0027 |
| −0.10 | −0.0095 | −0.0006 | −0.0020 |
| −0.08 | −0.0069 | −0.0003 | −0.0015 |
| −0.06 | −0.0044 | −0.0002 | −0.0010 |
| −0.04 | −0.0023 | −0.0002 | −0.0007 |
| −0.02 | −0.0009 | −0.0003 | −0.0005 |
| 0.00 | −0.0004 | −0.0004 | −0.0004 |
| 0.02 | −0.0009 | −0.0003 | −0.0005 |
| 0.04 | −0.0023 | −0.0002 | −0.0007 |
| 0.06 | −0.0044 | −0.0002 | −0.0010 |
| 0.08 | −0.0069 | −0.0003 | −0.0015 |
| 0.10 | −0.0095 | −0.0006 | −0.0020 |
| 0.12 | −0.0117 | −0.0012 | −0.0027 |
| 0.14 | −0.0130 | −0.0020 | −0.0034 |
| 0.16 | −0.0134 | −0.0029 | −0.0042 |
| 0.18 | −0.0130 | −0.0038 | −0.0050 |
| 0.20 | −0.0120 | −0.0048 | −0.0058 |
| 0.22 | −0.0107 | −0.0057 | −0.0065 |
| 0.24 | −0.0094 | −0.0067 | −0.0071 |

Its rise is its mean move away from the gap at ±0.04 Å⁻¹, and a parabola has m/mₑ = 3.81 eV Å² × k² over that rise. These masses are the fitted series' at this one point, and the next section's average over all the warm carriers.

| Along | Rise (meV) | Mass (mₑ) |
| --- | --- | --- |
| [−2 1 −1] | 1.90 | 3.2 |
| (0.63, −0.16, −0.76) | −0.20 | flat |
| (0.50, 0.83, 0.24) | 0.30 | 20 |

The band at the electrons' edge, in eV from that edge, through k = (0, 0, 0):

| Distance (Å⁻¹) | Along (−0.72, 0.69, 0.00) | Along [1 1 0] | Along [0 0 1] |
| --- | --- | --- | --- |
| −0.24 | 0.0012 | 0.0004 | 0.0000 |
| −0.22 | 0.0013 | 0.0004 | 0.0000 |
| −0.20 | 0.0013 | 0.0004 | 0.0000 |
| −0.18 | 0.0012 | 0.0004 | 0.0000 |
| −0.16 | 0.0011 | 0.0003 | 0.0000 |
| −0.14 | 0.0010 | 0.0003 | 0.0000 |
| −0.12 | 0.0008 | 0.0002 | 0.0000 |
| −0.10 | 0.0006 | 0.0001 | 0.0000 |
| −0.08 | 0.0004 | 0.0001 | 0.0000 |
| −0.06 | 0.0002 | 0.0000 | 0.0000 |
| −0.04 | 0.0001 | 0.0000 | 0.0000 |
| −0.02 | 0.0000 | 0.0000 | 0.0000 |
| 0.00 | 0.0000 | 0.0000 | 0.0000 |
| 0.02 | 0.0000 | 0.0000 | 0.0000 |
| 0.04 | 0.0001 | 0.0000 | 0.0000 |
| 0.06 | 0.0002 | 0.0000 | 0.0000 |
| 0.08 | 0.0004 | 0.0001 | 0.0000 |
| 0.10 | 0.0006 | 0.0001 | 0.0000 |
| 0.12 | 0.0008 | 0.0002 | 0.0000 |
| 0.14 | 0.0010 | 0.0003 | 0.0000 |
| 0.16 | 0.0011 | 0.0003 | 0.0000 |
| 0.18 | 0.0012 | 0.0004 | 0.0000 |
| 0.20 | 0.0013 | 0.0004 | 0.0000 |
| 0.22 | 0.0013 | 0.0004 | 0.0000 |
| 0.24 | 0.0012 | 0.0004 | 0.0000 |

Its rises and masses are found in the same way.

| Along | Rise (meV) | Mass (mₑ) |
| --- | --- | --- |
| (−0.72, 0.69, 0.00) | 0.10 | flat |
| [1 1 0] | 0.00 | flat |
| [0 0 1] | 0.00 | flat |

#### Effective masses

The mass that counts for conduction averages over every valley and band that the carriers occupy. With one time τ between collisions, σ = ne²τ/m, so the calculated σ/τ and n give the tensor 1/m without any knowledge of τ.

For holes at 300 K, BoltzTraP2 returned these densities and conductivities, with σ/τ in 10¹⁶ S/(m s):

| Fermi level into the band (eV) | Holes per cm³ | xx | xy | xz | yy | yz | zz |
| --- | --- | --- | --- | --- | --- | --- | --- |
| −0.300 | 1.15×10¹⁶ | 0.0002 | −0.0001 | 0.0001 | 0.0002 | −0.0001 | 0.0003 |
| −0.280 | 2.50×10¹⁶ | 0.0005 | −0.0003 | 0.0002 | 0.0004 | −0.0002 | 0.0006 |
| −0.260 | 5.42×10¹⁶ | 0.0011 | −0.0006 | 0.0005 | 0.0009 | −0.0005 | 0.0012 |
| −0.240 | 1.18×10¹⁷ | 0.0025 | −0.0012 | 0.0011 | 0.0020 | −0.0011 | 0.0026 |
| −0.220 | 2.55×10¹⁷ | 0.0054 | −0.0027 | 0.0023 | 0.0043 | −0.0024 | 0.0057 |
| −0.200 | 5.52×10¹⁷ | 0.0117 | −0.0059 | 0.0050 | 0.0093 | −0.0053 | 0.0124 |
| −0.180 | 1.20×10¹⁸ | 0.0253 | −0.0127 | 0.0108 | 0.0201 | −0.0115 | 0.0268 |
| −0.160 | 2.59×10¹⁸ | 0.0549 | −0.0275 | 0.0233 | 0.0434 | −0.0248 | 0.0580 |
| −0.140 | 5.61×10¹⁸ | 0.1186 | −0.0595 | 0.0504 | 0.0939 | −0.0536 | 0.1253 |
| −0.120 | 1.21×10¹⁹ | 0.2555 | −0.1281 | 0.1086 | 0.2024 | −0.1154 | 0.2701 |
| −0.100 | 2.61×10¹⁹ | 0.5463 | −0.2740 | 0.2322 | 0.4336 | −0.2468 | 0.5780 |
| −0.080 | 5.57×10¹⁹ | 1.1506 | −0.5776 | 0.4883 | 0.9166 | −0.5193 | 1.2191 |

Between those rows, the 1.0×10¹⁷ holes per cm³ of a net doping of 10¹⁷ have this σ/τ, in the same unit:

```
    0.002120    -0.001063     0.000902
   -0.001063     0.001677    -0.000958
    0.000902    -0.000958     0.002240
```

Dividing by ne²/mₑ = 0.2818, also in that unit, gives 1/m in 1/mₑ:

```
    0.00752    -0.00377     0.00320
   -0.00377     0.00595    -0.00340
    0.00320    -0.00340     0.00795
```

Its principal masses are over 30 along [2 −1 1], over 30 along (−0.63, 0.16, 0.76) and over 30 along (0.50, 0.83, 0.24). The conductivity mass of grains side by side is their harmonic mean, 140 mₑ, which says only that the band is flat and its carriers are localised. The Fermi level lies 0.244 eV from the edge, inside the gap, where one parabolic band of free electrons would hold 1.98×10¹⁵ per cm³. The density-of-states mass is therefore (1.00×10¹⁷/1.98×10¹⁵)^(2/3) = 13.6 mₑ.

With four different tenths of the k-points left out of the fit, though never the two at the edges, the conductivity mass is 158.7, 144.0, 146.1 and 145.7. Its largest change, 19 mₑ, is taken as the error from the sampling.

For electrons at 300 K, BoltzTraP2 returned these densities and conductivities, with σ/τ in 10¹⁶ S/(m s):

| Fermi level into the band (eV) | Electrons per cm³ | xx | xy | xz | yy | yz | zz |
| --- | --- | --- | --- | --- | --- | --- | --- |
| −0.290 | 1.44×10¹⁶ | 0.0000 | 0.0000 | 0.0000 | 0.0000 | 0.0000 | 0.0000 |
| −0.270 | 3.12×10¹⁶ | 0.0000 | 0.0000 | 0.0000 | 0.0000 | 0.0000 | 0.0000 |
| −0.250 | 6.77×10¹⁶ | 0.0000 | 0.0000 | 0.0000 | 0.0000 | 0.0000 | 0.0000 |
| −0.230 | 1.47×10¹⁷ | 0.0000 | 0.0000 | 0.0000 | 0.0000 | 0.0000 | 0.0000 |
| −0.210 | 3.18×10¹⁷ | 0.0001 | −0.0001 | 0.0000 | 0.0001 | 0.0000 | 0.0000 |
| −0.190 | 6.89×10¹⁷ | 0.0002 | −0.0001 | 0.0000 | 0.0002 | 0.0000 | 0.0000 |
| −0.170 | 1.49×10¹⁸ | 0.0005 | −0.0003 | 0.0000 | 0.0005 | 0.0000 | 0.0000 |
| −0.150 | 3.23×10¹⁸ | 0.0011 | −0.0007 | 0.0000 | 0.0010 | 0.0000 | 0.0000 |
| −0.130 | 6.98×10¹⁸ | 0.0023 | −0.0014 | 0.0000 | 0.0022 | 0.0000 | 0.0001 |
| −0.110 | 1.50×10¹⁹ | 0.0049 | −0.0030 | 0.0000 | 0.0047 | 0.0000 | 0.0001 |
| −0.090 | 3.21×10¹⁹ | 0.0103 | −0.0063 | 0.0000 | 0.0098 | 0.0000 | 0.0002 |
| −0.070 | 6.75×10¹⁹ | 0.0212 | −0.0128 | 0.0000 | 0.0200 | 0.0001 | 0.0005 |

Between those rows, the 1.0×10¹⁷ electrons per cm³ of a net doping of 10¹⁷ have this σ/τ, in the same unit:

```
    0.000033    -0.000020     0.000000
   -0.000020     0.000031     0.000000
    0.000000     0.000000     0.000001
```

Dividing by ne²/mₑ = 0.2818, also in that unit, gives 1/m in 1/mₑ:

```
    0.00012    -0.00007     0.00000
   -0.00007     0.00011     0.00000
    0.00000     0.00000     0.00000
```

Its principal masses are over 30 along (0.72, −0.69, 0.00), over 30 along [1 1 0] and over 30 along [0 0 1]. The conductivity mass of grains side by side is their harmonic mean, 13000 mₑ, which says only that the band is flat and its carriers are localised. The Fermi level lies 0.240 eV from the edge, inside the gap, where one parabolic band of free electrons would hold 2.33×10¹⁵ per cm³. The density-of-states mass is therefore (1.00×10¹⁷/2.33×10¹⁵)^(2/3) = 12.3 mₑ.

With four different tenths of the k-points left out of the fit, though never the two at the edges, the conductivity mass is 13170, 13160, 13070 and 13170. Its largest change, 160 mₑ, is taken as the error from the sampling. BoltzTraP2's four fits and sums, for both carriers, took 14 s on 4 CPUs (Intel Xeon @ 2.80GHz).

Hotter carriers reach further from the edge, where a band is no longer a parabola and other valleys begin:

| Carriers | T (K) | Lightest | Middle | Heaviest | Conductivity mass | Density-of-states mass |
| --- | --- | --- | --- | --- | --- | --- |
| holes | 300 | over 30 | over 30 | over 30 | over 30 | 13.6 |
| holes | 600 | over 30 | over 30 | over 30 | over 30 | 8.26 |
| holes | 900 | over 30 | over 30 | over 30 | over 30 | 5.90 |
| electrons | 300 | over 30 | over 30 | over 30 | over 30 | 12.3 |
| electrons | 600 | over 30 | over 30 | over 30 | over 30 | 6.83 |
| electrons | 900 | over 30 | over 30 | over 30 | over 30 | 5.12 |

#### The undoped crystal

A band holds carriers as N = 2(m kT/2πħ²)^(3/2) levels at its edge would, with m the density-of-states mass above. Heat then excites nᵢ = √(N_c N_v) exp(−E_g/2kT) of each kind. The gap is 1.050 eV, as these bands have it, and is kept at its value for atoms at rest.

| T (K) | N_c (per cm³) | N_v (per cm³) | E_g/2kT | nᵢ (per cm³) | Fermi level above the valence top (eV) |
| --- | --- | --- | --- | --- | --- |
| 300 | 1.08×10²¹ | 1.26×10²¹ | 20.31 | 1.76×10¹² | 0.527 |
| 600 | 1.27×10²¹ | 1.68×10²¹ | 10.15 | 5.68×10¹⁶ | 0.532 |
| 900 | 1.51×10²¹ | 1.87×10²¹ | 6.77 | 1.93×10¹⁸ | 0.533 |

#### Limits

A mass's error bar is its largest change when a tenth of the k-points is left out of the fit. That covers the sampling alone, and not the functional or the model. Spin–orbit coupling is left out of S40 and S27, though heavy elements make up much of a band edge in the run that relaxed the cell, so that side's mass is uncertain. U − J is 2.4 eV on Fe d, as fixed by matching HSE06's moment in this compound. For S40: The moments were started parallel, which needn't be the lowest order, and the cell ended with 5.0 μB. That state is kept at every temperature. That parts the two spins' edges by 3 meV for holes and over 1.2 eV for electrons. For S27: The moments were started opposed, as in the lowest of the calculated orders that fit this cell, and the cell ended with 0.0 μB. That state is kept at every temperature. So these orderings differ in spin order too, which may cause some of the differences between their values. Once heat disorders the moments both spins would count alike, which can double a band's effective density of states and add up to (k/e) ln 2 to the size of its Seebeck coefficient. Any open shell's filling is the one in which the run settled, and wasn't compared with others. No Boltzmann mobility is given. Moments that heat has disordered would scatter the carriers and change their bands, which this calculation leaves out. Whether the crystal can be doped is a question for its defects.

## Thermoelectric transport

The bands are VASP's, in r²SCAN, with a Hubbard U where the polymorph has one.

### Thermoelectric transport in Ba5MgZnFeAgBr18 (S40)

State S40 stands for the polymorph. Values are also given for S27, which has no share of its own. The bands, and any rates of scattering, are those of the calculation of the carriers.

### Ordering S40

#### From the bands alone

The Seebeck coefficient S is the mean entropy that a carrier takes with it, over its charge. It depends on how the time between collisions changes with energy, and not on its size, so with few carriers, all of one kind, the bands nearly settle it. Rigid bands are filled to each doping. Two simple models show how much it hangs on the scattering: one time for all carriers, and a rate in proportion to the density of states, as sound waves give. σ/τ is the conductivity for each second of that one time. A mean S is tr(σS)/tr σ, in which each direction counts by its conductivity, so off-diagonal terms can put it outside the three entries shown. The second model's rate can turn the sign of S, which is that model's doing and no prediction. Where heat excites about as many carriers as the doping gives, electrons and holes cancel in S, which then hangs on the gap and on the ratio of their times.

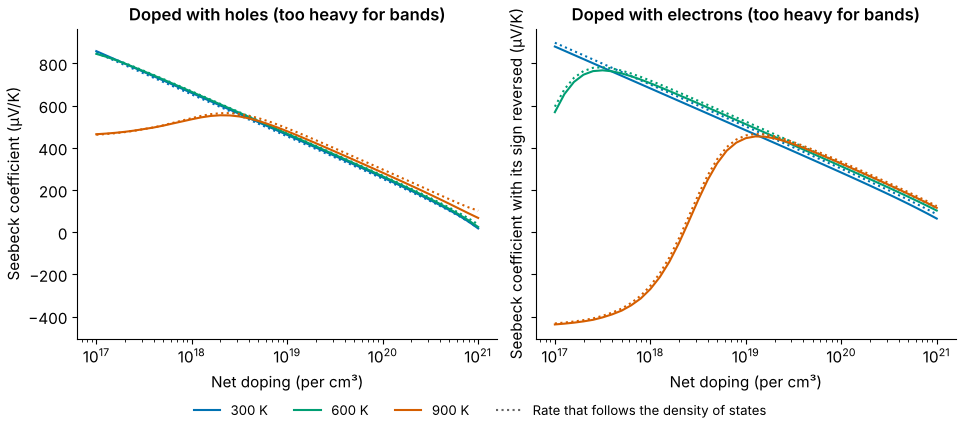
The Seebeck coefficient of state S40 of Ba5MgZnFeAgBr18 from its bands alone, for grains side by side. Solid lines give every carrier the same time between collisions, and dotted ones a rate of scattering in proportion to the density of states. Where the carriers are too heavy for bands, the values are only formal.

With holes, which are too heavy for band transport, so that these are formal values, BoltzTraP2's sums give the following, with S in μV/K:

| T (K) | Net doping per cm³ | Fermi level into the band (eV) | S xx | S yy | S zz | Mean S | Mean S in the second model | σ/τ (S/(m s)) |
| --- | --- | --- | --- | --- | --- | --- | --- | --- |
| 300 | 10¹⁷ | −0.237 | +866 | +858 | +853 | +858 | +851 | 5.02×10¹³ |
| 300 | 3×10¹⁷ | −0.209 | +771 | +763 | +758 | +764 | +757 | 1.50×10¹⁴ |
| 300 | 10¹⁸ | −0.177 | +667 | +660 | +654 | +660 | +653 | 5.01×10¹⁴ |
| 300 | 3×10¹⁸ | −0.149 | +572 | +565 | +560 | +565 | +558 | 1.50×10¹⁵ |
| 300 | 10¹⁹ | −0.118 | +468 | +461 | +456 | +461 | +454 | 4.99×10¹⁵ |
| 300 | 3×10¹⁹ | −0.089 | +373 | +366 | +360 | +366 | +359 | 1.48×10¹⁶ |
| 300 | 10²⁰ | −0.057 | +267 | +259 | +254 | +259 | +253 | 4.77×10¹⁶ |
| 300 | 3×10²⁰ | −0.026 | +164 | +157 | +151 | +157 | +152 | 1.29×10¹⁷ |
| 300 | 10²¹ | +0.018 | +24 | +19 | +11 | +18 | +20 | 2.70×10¹⁷ |
| 600 | 10¹⁷ | −0.493 | +843 | +836 | +853 | +845 | +847 | 2.62×10¹³ |
| 600 | 3×10¹⁷ | −0.438 | +769 | +767 | +765 | +767 | +769 | 7.55×10¹³ |
| 600 | 10¹⁸ | −0.376 | +668 | +666 | +662 | +665 | +668 | 2.51×10¹⁴ |
| 600 | 3×10¹⁸ | −0.320 | +574 | +572 | +568 | +571 | +573 | 7.51×10¹⁴ |
| 600 | 10¹⁹ | −0.257 | +470 | +468 | +464 | +467 | +469 | 2.49×10¹⁵ |
| 600 | 3×10¹⁹ | −0.200 | +374 | +372 | +368 | +371 | +374 | 7.41×10¹⁵ |
| 600 | 10²⁰ | −0.136 | +268 | +266 | +262 | +265 | +268 | 2.39×10¹⁶ |
| 600 | 3×10²⁰ | −0.074 | +165 | +164 | +160 | +163 | +167 | 6.49×10¹⁶ |
| 600 | 10²¹ | +0.011 | +26 | +28 | +22 | +25 | +37 | 1.39×10¹⁷ |
| 900 | 10¹⁷ | −0.567 | +403 | +355 | +607 | +464 | +462 | 2.24×10¹⁴ |
| 900 | 3×10¹⁷ | −0.560 | +433 | +391 | +610 | +487 | +487 | 2.40×10¹⁴ |
| 900 | 10¹⁸ | −0.536 | +499 | +477 | +608 | +535 | +541 | 3.08×10¹⁴ |
| 900 | 3×10¹⁸ | −0.483 | +535 | +538 | +571 | +550 | +562 | 5.77×10¹⁴ |
| 900 | 10¹⁹ | −0.397 | +471 | +484 | +483 | +478 | +493 | 1.71×10¹⁵ |
| 900 | 3×10¹⁹ | −0.312 | +380 | +394 | +389 | +387 | +401 | 5.03×10¹⁵ |
| 900 | 10²⁰ | −0.216 | +275 | +290 | +284 | +282 | +297 | 1.62×10¹⁶ |
| 900 | 3×10²⁰ | −0.124 | +173 | +192 | +186 | +183 | +201 | 4.44×10¹⁶ |
| 900 | 10²¹ | +0.002 | +44 | +86 | +77 | +68 | +102 | 1.01×10¹⁷ |

With four different tenths of the k-points left out of the fit, the mean S at 300 K and 10¹⁹ holes per cm³ is +461.0, +461.0, +461.2 and +461.1.

With electrons, which are too heavy for band transport, so that these are formal values, BoltzTraP2's sums give the following, with S in μV/K:

| T (K) | Net doping per cm³ | Fermi level into the band (eV) | S xx | S yy | S zz | Mean S | Mean S in the second model | σ/τ (S/(m s)) |
| --- | --- | --- | --- | --- | --- | --- | --- | --- |
| 300 | 10¹⁷ | −0.246 | −888 | −863 | −917 | −880 | −898 | 9.05×10¹² |
| 300 | 3×10¹⁷ | −0.217 | −794 | −768 | −822 | −785 | −803 | 2.72×10¹³ |
| 300 | 10¹⁸ | −0.186 | −690 | −664 | −719 | −682 | −700 | 9.05×10¹³ |
| 300 | 3×10¹⁸ | −0.158 | −595 | −570 | −624 | −587 | −605 | 2.71×10¹⁴ |
| 300 | 10¹⁹ | −0.127 | −491 | −466 | −520 | −483 | −501 | 9.02×10¹⁴ |
| 300 | 3×10¹⁹ | −0.098 | −396 | −371 | −425 | −388 | −406 | 2.69×10¹⁵ |
| 300 | 10²⁰ | −0.066 | −290 | −265 | −319 | −283 | −301 | 8.72×10¹⁵ |
| 300 | 3×10²⁰ | −0.035 | −190 | −167 | −219 | −184 | −202 | 2.42×10¹⁶ |
| 300 | 10²¹ | +0.008 | −63 | −59 | −90 | −65 | −85 | 5.84×10¹⁶ |
| 600 | 10¹⁷ | −0.511 | −645 | −694 | −47 | −569 | −595 | 5.98×10¹² |
| 600 | 3×10¹⁷ | −0.456 | −773 | −791 | −661 | −767 | −782 | 1.48×10¹³ |
| 600 | 10¹⁸ | −0.393 | −700 | −713 | −707 | −706 | −719 | 4.82×10¹³ |
| 600 | 3×10¹⁸ | −0.337 | −609 | −621 | −626 | −615 | −628 | 1.44×10¹⁴ |
| 600 | 10¹⁹ | −0.274 | −505 | −517 | −524 | −512 | −524 | 4.79×10¹⁴ |
| 600 | 3×10¹⁹ | −0.217 | −410 | −422 | −429 | −417 | −429 | 1.43×10¹⁵ |
| 600 | 10²⁰ | −0.154 | −305 | −318 | −324 | −312 | −325 | 4.67×10¹⁵ |
| 600 | 3×10²⁰ | −0.093 | −206 | −223 | −226 | −215 | −227 | 1.32×10¹⁶ |
| 600 | 10²¹ | −0.017 | −87 | −119 | −108 | −103 | −114 | 3.51×10¹⁶ |
| 900 | 10¹⁷ | −0.599 | +370 | +314 | +602 | +437 | +433 | 2.11×10¹⁴ |
| 900 | 3×10¹⁷ | −0.592 | +332 | +270 | +596 | +407 | +400 | 1.99×10¹⁴ |
| 900 | 10¹⁸ | −0.568 | +176 | +94 | +552 | +270 | +254 | 1.71×10¹⁴ |
| 900 | 3×10¹⁸ | −0.515 | −212 | −288 | +298 | −128 | −152 | 1.66×10¹⁴ |
| 900 | 10¹⁹ | −0.429 | −455 | −486 | −283 | −446 | −459 | 3.44×10¹⁴ |
| 900 | 3×10¹⁹ | −0.344 | −414 | −435 | −403 | −421 | −431 | 9.66×10¹⁴ |
| 900 | 10²⁰ | −0.250 | −315 | −335 | −328 | −325 | −334 | 3.14×10¹⁵ |
| 900 | 3×10²⁰ | −0.160 | −218 | −240 | −233 | −229 | −237 | 8.94×10¹⁵ |
| 900 | 10²¹ | −0.051 | −101 | −130 | −118 | −115 | −124 | 2.47×10¹⁶ |

With four different tenths of the k-points left out of the fit, the mean S at 300 K and 10¹⁹ electrons per cm³ is −483.0, −483.0, −482.9 and −483.0.

### Ordering S27

#### From the bands alone

The Seebeck coefficient S is the mean entropy that a carrier takes with it, over its charge. It depends on how the time between collisions changes with energy, and not on its size, so with few carriers, all of one kind, the bands nearly settle it. Rigid bands are filled to each doping. Two simple models show how much it hangs on the scattering: one time for all carriers, and a rate in proportion to the density of states, as sound waves give. σ/τ is the conductivity for each second of that one time. A mean S is tr(σS)/tr σ, in which each direction counts by its conductivity, so off-diagonal terms can put it outside the three entries shown. The second model's rate can turn the sign of S, which is that model's doing and no prediction. Where heat excites about as many carriers as the doping gives, electrons and holes cancel in S, which then hangs on the gap and on the ratio of their times.

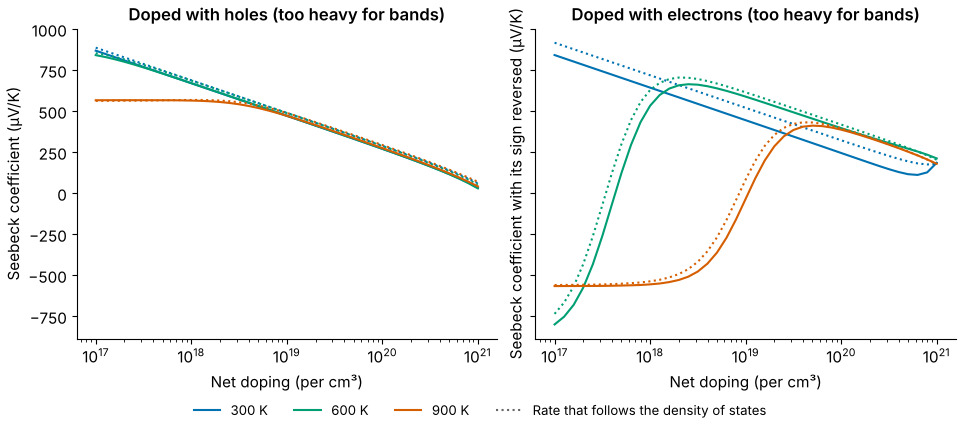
The Seebeck coefficient of state S27 of Ba5MgZnFeAgBr18 (S40) from its bands alone, for grains side by side. Solid lines give every carrier the same time between collisions, and dotted ones a rate of scattering in proportion to the density of states. Where the carriers are too heavy for bands, the values are only formal.

With holes, which are too heavy for band transport, so that these are formal values, BoltzTraP2's sums give the following, with S in μV/K:

| T (K) | Net doping per cm³ | Fermi level into the band (eV) | S xx | S yy | S zz | Mean S | Mean S in the second model | σ/τ (S/(m s)) |
| --- | --- | --- | --- | --- | --- | --- | --- | --- |
| 300 | 10¹⁷ | −0.244 | +863 | +884 | +872 | +869 | +887 | 2.01×10¹³ |
| 300 | 3×10¹⁷ | −0.216 | +768 | +789 | +777 | +774 | +792 | 6.04×10¹³ |
| 300 | 10¹⁸ | −0.185 | +664 | +685 | +673 | +670 | +688 | 2.01×10¹⁴ |
| 300 | 3×10¹⁸ | −0.156 | +570 | +590 | +578 | +576 | +594 | 6.03×10¹⁴ |
| 300 | 10¹⁹ | −0.125 | +466 | +486 | +475 | +472 | +490 | 2.00×10¹⁵ |
| 300 | 3×10¹⁹ | −0.096 | +370 | +391 | +379 | +376 | +395 | 5.96×10¹⁵ |
| 300 | 10²⁰ | −0.064 | +264 | +285 | +273 | +270 | +289 | 1.93×10¹⁶ |
| 300 | 3×10²⁰ | −0.033 | +163 | +183 | +171 | +169 | +189 | 5.29×10¹⁶ |
| 300 | 10²¹ | +0.010 | +27 | +45 | +36 | +33 | +61 | 1.21×10¹⁷ |
| 600 | 10¹⁷ | −0.491 | +821 | +850 | +850 | +841 | +853 | 1.34×10¹³ |
| 600 | 3×10¹⁷ | −0.445 | +765 | +777 | +773 | +771 | +786 | 3.30×10¹³ |
| 600 | 10¹⁸ | −0.384 | +668 | +677 | +672 | +671 | +687 | 1.06×10¹⁴ |
| 600 | 3×10¹⁸ | −0.327 | +573 | +583 | +578 | +577 | +593 | 3.18×10¹⁴ |
| 600 | 10¹⁹ | −0.265 | +470 | +479 | +474 | +473 | +489 | 1.06×10¹⁵ |
| 600 | 3×10¹⁹ | −0.208 | +374 | +384 | +379 | +377 | +394 | 3.15×10¹⁵ |
| 600 | 10²⁰ | −0.144 | +268 | +278 | +272 | +271 | +288 | 1.02×10¹⁶ |
| 600 | 3×10²⁰ | −0.082 | +166 | +175 | +170 | +169 | +186 | 2.80×10¹⁶ |
| 600 | 10²¹ | +0.003 | +27 | +36 | +31 | +30 | +53 | 6.29×10¹⁶ |
| 900 | 10¹⁷ | −0.531 | +446 | +609 | +610 | +567 | +563 | 1.49×10¹⁴ |
| 900 | 3×10¹⁷ | −0.527 | +456 | +606 | +606 | +567 | +565 | 1.56×10¹⁴ |
| 900 | 10¹⁸ | −0.513 | +483 | +596 | +593 | +565 | +568 | 1.85×10¹⁴ |
| 900 | 3×10¹⁸ | −0.478 | +507 | +564 | +556 | +544 | +556 | 2.88×10¹⁴ |
| 900 | 10¹⁹ | −0.403 | +463 | +485 | +475 | +472 | +489 | 7.49×10¹⁴ |
| 900 | 3×10¹⁹ | −0.319 | +377 | +393 | +383 | +381 | +399 | 2.16×10¹⁵ |
| 900 | 10²⁰ | −0.224 | +272 | +288 | +277 | +275 | +294 | 6.96×10¹⁵ |
| 900 | 3×10²⁰ | −0.131 | +170 | +188 | +175 | +174 | +194 | 1.91×10¹⁶ |
| 900 | 10²¹ | −0.005 | +35 | +67 | +44 | +42 | +70 | 4.31×10¹⁶ |

With four different tenths of the k-points left out of the fit, the mean S at 300 K and 10¹⁹ holes per cm³ is +473.4, +472.0, +471.6 and +471.9.

With electrons, which are too heavy for band transport, so that these are formal values, BoltzTraP2's sums give the following, with S in μV/K:

| T (K) | Net doping per cm³ | Fermi level into the band (eV) | S xx | S yy | S zz | Mean S | Mean S in the second model | σ/τ (S/(m s)) |
| --- | --- | --- | --- | --- | --- | --- | --- | --- |
| 300 | 10¹⁷ | −0.240 | −909 | −810 | −1022 | −842 | −917 | 2.17×10¹¹ |
| 300 | 3×10¹⁷ | −0.212 | −814 | −715 | −927 | −747 | −822 | 6.50×10¹¹ |
| 300 | 10¹⁸ | −0.180 | −710 | −612 | −824 | −643 | −719 | 2.17×10¹² |
| 300 | 3×10¹⁸ | −0.152 | −616 | −517 | −729 | −549 | −624 | 6.49×10¹² |
| 300 | 10¹⁹ | −0.121 | −513 | −413 | −626 | −445 | −520 | 2.15×10¹³ |
| 300 | 3×10¹⁹ | −0.092 | −419 | −316 | −534 | −350 | −426 | 6.36×10¹³ |
| 300 | 10²⁰ | −0.059 | −321 | −208 | −438 | −245 | −323 | 2.01×10¹⁴ |
| 300 | 3×10²⁰ | −0.025 | −248 | −96 | −367 | −151 | −231 | 5.10×10¹⁴ |
| 300 | 10²¹ | +0.039 | −285 | +95 | −291 | −186 | −179 | 1.11×10¹⁵ |
| 600 | 10¹⁷ | −0.477 | +499 | +837 | +960 | +800 | +735 | 3.01×10¹² |
| 600 | 3×10¹⁷ | −0.430 | −267 | +416 | +919 | +303 | +117 | 1.81×10¹² |
| 600 | 10¹⁸ | −0.369 | −764 | −351 | +321 | −533 | −629 | 2.61×10¹² |
| 600 | 3×10¹⁸ | −0.312 | −752 | −495 | −483 | −662 | −698 | 6.91×10¹² |
| 600 | 10¹⁹ | −0.250 | −658 | −428 | −634 | −589 | −615 | 2.27×10¹³ |
| 600 | 3×10¹⁹ | −0.192 | −564 | −336 | −565 | −497 | −522 | 6.80×10¹³ |
| 600 | 10²⁰ | −0.128 | −460 | −229 | −461 | −397 | −418 | 2.28×10¹⁴ |
| 600 | 3×10²⁰ | −0.063 | −363 | −126 | −359 | −310 | −323 | 7.00×10¹⁴ |
| 600 | 10²¹ | +0.033 | −230 | −4 | −214 | −212 | −204 | 3.06×10¹⁵ |
| 900 | 10¹⁷ | −0.515 | +434 | +611 | +613 | +566 | +559 | 1.42×10¹⁴ |
| 900 | 3×10¹⁷ | −0.511 | +423 | +613 | +617 | +565 | +556 | 1.35×10¹⁴ |
| 900 | 10¹⁸ | −0.497 | +368 | +618 | +628 | +555 | +537 | 1.15×10¹⁴ |
| 900 | 3×10¹⁸ | −0.461 | +156 | +609 | +647 | +485 | +429 | 7.96×10¹³ |
| 900 | 10¹⁹ | −0.386 | −356 | +372 | +564 | +34 | −83 | 5.59×10¹³ |
| 900 | 3×10¹⁹ | −0.302 | −490 | −102 | +78 | −378 | −418 | 9.63×10¹³ |
| 900 | 10²⁰ | −0.206 | −417 | −229 | −325 | −387 | −396 | 2.97×10¹⁴ |
| 900 | 3×10²⁰ | −0.113 | −318 | −160 | −302 | −300 | −303 | 9.17×10¹⁴ |
| 900 | 10²¹ | +0.014 | −186 | −65 | −177 | −179 | −178 | 3.57×10¹⁵ |

With four different tenths of the k-points left out of the fit, the mean S at 300 K and 10¹⁹ electrons per cm³ is −445.2, −445.2, −445.0 and −445.3.

#### Limits

The error bar on a Seebeck coefficient from the bands alone is its largest change when a tenth of the k-points is left out of the fit. That covers the sampling alone, and not the functional or the model. Spin–orbit coupling is left out of S40 and S27, though heavy elements make up much of a band edge in the run that relaxed the cell, so that side's mass is uncertain. U − J is 2.4 eV on Fe d, as fixed by matching HSE06's moment in this compound. For S40: The moments were started parallel, which needn't be the lowest order, and the cell ended with 5.0 μB. That state is kept at every temperature. That parts the two spins' edges by 3 meV for holes and over 1.2 eV for electrons. For S27: The moments were started opposed, as in the lowest of the calculated orders that fit this cell, and the cell ended with 0.0 μB. That state is kept at every temperature. So these orderings differ in spin order too, which may cause some of the differences between their values. Once heat disorders the moments both spins would count alike, which can double a band's effective density of states and add up to (k/e) ln 2 to the size of its Seebeck coefficient. Any open shell's filling is the one in which the run settled, and wasn't compared with others. No power factor is given. Moments that heat has disordered would scatter the carriers and change their bands, which this calculation leaves out. The holes are so heavy that they may hop, and the Seebeck coefficient of a band then doesn't apply. The electrons are so heavy that they may hop, and the Seebeck coefficient of a band then doesn't apply. The bands are taken as rigid, and as they are at 0 K. Whether the crystal can be doped so far, or survives these temperatures, isn't decided here.
